# Simulated properties of Y2V4Cu3O16, polymorph S5

The nominal charges in Y2V4Cu3O16 are Y +3, V +5, Cu +2 and O -2. A structure search gave the polymorphs and their orderings their names. “The learned potential” is the interatomic potential of that search. Our DFT code, like VASP, is a plane-wave DFT code. r²SCAN+EpsX is a hybrid whose share of exact exchange is set by the crystal's calculated ε∞. These logs supplement a report on the compound, whose other calculations supply the inputs that aren't derived here.

S5, an ordered state, as relaxed in r²SCAN+rVV10 with no U, in fractional coordinates:
P-1; a 5.117, b 9.876, c 11.998, α 75.2, β 89.1, γ 80.3
Y 2i 0.763 0.940 0.616
Y 2i 0.731 0.060 0.887
V 2i 0.178 0.307 0.921
V 2i 0.336 0.695 0.583
V 2i 0.179 0.178 0.651
V 2i 0.298 0.819 0.851
Cu 2i 0.596 0.356 0.682
Cu 1g 0.000 0.500 0.500
Cu 2i 0.766 0.612 0.797
Cu 1e 0.500 0.500 0.000
O 2i 0.045 0.571 0.165
O 2i 0.244 0.656 0.919
O 2i 0.448 0.853 0.525
O 2i 0.003 0.918 0.788
O 2i 0.250 0.346 0.591
O 2i 0.743 0.378 0.528
O 2i 0.543 0.791 0.753
O 2i 0.571 0.566 0.671
O 2i 0.064 0.146 0.967
O 2i 0.468 0.076 0.719
O 2i 0.054 0.720 0.656
O 2i 0.071 0.090 0.559
O 2i 0.428 0.904 0.941
O 2i 0.459 0.288 0.837
O 2i 0.918 0.206 0.738
O 2i 0.252 0.374 0.036
Y has 8 O at 2.29–2.41 Å; V has 4 O at 1.66–1.76 Å; Cu has 4 or 5 O at 1.84–2.12 Å.
By those neighbours, the Y polyhedra share edges with one another and form sheets; no two V share an anion; the Cu polyhedra share corners with one another and form sheets. All the bonds between cations and anions together form a three-dimensional network.

A calculation below may use another cell or other axes, or relax the structure again.

## Magnetism of Y2V4Cu3O16, polymorph S5

These runs look for the magnetic ground state. They fix a Hubbard U, try several fillings of the open shells, and go on to compare spin orders where there are any to compare.

Starting structure, polymorph S5, as r²SCAN+rVV10 relaxed it
atoms  volume (Å³ an atom)
50     11.551

Our DFT code, linear response in r²SCAN+U, polymorph S5, in a first state, with U in = Cu 4.0 eV, cell repeated 1×1×1
Crystal: 50 atoms, lattice volume = 577.531 Å³
Cu (atom 40 and its equivalents): n₀ = 9.1969, χ₀ = -0.0844 eV⁻¹, χ = -0.0667 eV⁻¹, U = 3.137 eV
Cu (atom 41 and its equivalents): n₀ = 9.2446, χ₀ = -0.0863 eV⁻¹, χ = -0.0658 eV⁻¹, U = 3.617 eV
Cu (atom 42 and its equivalents): n₀ = 9.2215, χ₀ = -0.0854 eV⁻¹, χ = -0.0660 eV⁻¹, U = 3.436 eV
Cu (atom 44 and its equivalents): n₀ = 9.2626, χ₀ = -0.0915 eV⁻¹, χ = -0.0671 eV⁻¹, U = 3.970 eV

Our DFT code, linear response in r²SCAN+U, polymorph S5, in the lowest state of the search below, with U in = Cu 3.46 eV, cell repeated 1×1×1
Crystal: 50 atoms, lattice volume = 577.531 Å³
Cu (atom 40 and its equivalents): n₀ = 9.2043, χ₀ = -0.0892 eV⁻¹, χ = -0.0691 eV⁻¹, U = 3.252 eV
Cu (atom 41 and its equivalents): n₀ = 9.2487, χ₀ = -0.0896 eV⁻¹, χ = -0.0672 eV⁻¹, U = 3.719 eV
Cu (atom 42 and its equivalents): n₀ = 9.2270, χ₀ = -0.0891 eV⁻¹, χ = -0.0677 eV⁻¹, U = 3.542 eV
Cu (atom 44 and its equivalents): n₀ = 9.2651, χ₀ = -0.0944 eV⁻¹, χ = -0.0682 eV⁻¹, U = 4.064 eV

U by element, polymorph S5. The U used comes from the state before the last search, as the mean over that element's sites, and the last column is how far it moves when recalculated in that search's lowest state
element  U used (eV)  from             change (eV)
Cu       3.46         linear response  0.1

Occupation-matrix control in r²SCAN+U, polymorph S5, Cu with 9 electrons: 5 of 5 starts converged, and the lowest 5 end within 1 meV an ion of each other
above lowest (eV an ion)  gap (eV)  moments (μB)
0.0000                    1.58      O |m| 0.00 to 0.11 Cu |m| 0.66 to 0.75

Our DFT code, U-ramping in r²SCAN+U, polymorph S5 (some columns)
ramp step   1: up U = 0.0000 eV  F+E_penalty+E_count = -96796.15195032 eV  (n_scf = 24, accepted)
ramp step   2: up U = 0.2500 eV  F+E_penalty+E_count = -96795.88626824 eV  (n_scf = 12, accepted)
ramp step   3: up U = 0.5000 eV  F+E_penalty+E_count = -96795.62432400 eV  (n_scf = 12, accepted)
ramp step   4: up U = 1.0000 eV  F+E_penalty+E_count = -96795.11105655 eV  (n_scf = 13, accepted)
ramp step   5: up U = 1.5000 eV  F+E_penalty+E_count = -96794.61113015 eV  (n_scf = 13, accepted)
ramp step   6: up U = 2.2500 eV  F+E_penalty+E_count = -96793.88456174 eV  (n_scf = 14, accepted)
ramp step   7: up U = 3.0000 eV  F+E_penalty+E_count = -96793.18426781 eV  (n_scf = 15, accepted)
ramp step   8: up U = 3.4600 eV  F+E_penalty+E_count = -96792.76715305 eV  (n_scf = 15, accepted)

The routes to the ground state at that U, polymorph S5. Each is named for its start, which the run is free to leave. The fillings tried have the nominal charge's count of electrons, or one within an electron of it. Where none of them beat the state that the search began with, an element's lowest filling is that state's
route                          E (eV)        gap (eV)  moments (μB)
lowest of all                  -96792.76715  1.584     O |m| 0.00 to 0.11 Cu +0.75,+0.69,+0.71,+0.71,+0.66,+0.75
each element's lowest filling  -96792.76715  1.588     O |m| 0.00 to 0.11 Cu +0.75,+0.69,+0.71,+0.71,+0.66,+0.75
Our code's search              -96792.76715  1.583     O |m| 0.00 to 0.11 Cu +0.75,+0.69,+0.71,+0.71,+0.66,+0.75
U-ramping                      -96792.76715  1.584     O |m| 0.00 to 0.11 Cu +0.75,+0.69,+0.71,+0.71,+0.66,+0.75

The state that goes on, after relaxation of the cell and atoms in r²SCAN+U+D4, polymorph S5
state      atoms  volume (Å³ an atom)  space group  E (eV)        gap (eV)  moments (μB)
filling 1  50     11.621               P-1          -96797.27381  1.593     O |m| 0.00 to 0.11 Cu +0.75,+0.69,+0.71,+0.71,+0.67,+0.75

The primitive cell to which the supercells and wavevectors below refer, and its spins, polymorph S5
a =   5.1241   0.0001   0.0083  (Å; length 5.124)
b =   1.6785   9.7533   0.0210  (Å; length 9.897)
c =   0.1848   3.0460  11.6325  (Å; length 12.026)
element  fractional position   moment (μB)
Cu       0.5967 0.3561 0.6829  +0.75
Cu       0.0004 0.5002 0.4999  +0.69
Cu       0.7768 0.6154 0.7956  +0.71
Cu       0.2244 0.3852 0.2042  +0.71
Cu       0.5006 0.5002 1.0000  +0.67
Cu       0.4043 0.6444 0.3169  +0.75

Collinear spin orders in r²SCAN+U, polymorph S5: the lowest 14 of 33, each against parallel spins in its own supercell (rows of the matrix on the primitive cell)
supercell    spins         above parallel (meV a primitive cell)  gap (eV)
101/011/002  udduudduuddu  -7.196                                 1.83
101/010/002  udduudduuddu  -6.691                                 1.82
100/010/001  uduuuu        -5.337                                 1.62
101/010/002  udduddduuduu  -4.146                                 1.74
110/020/001  uudduudduudd  -3.798                                 1.82
100/010/001  uddduu        -3.653                                 1.66
100/010/001  uddddu        -3.611                                 1.61
100/010/001  ududuu        -3.376                                 1.64
110/020/001  udududdududu  -3.256                                 1.80
101/010/002  uudduuduuuud  -2.949                                 1.64
100/010/001  uduudu        -2.482                                 1.66
101/010/002  udududdududu  -2.288                                 1.78
101/010/002  ududddduduuu  -2.240                                 1.80
100/010/001  uudddd        -2.225                                 1.64

The order that is called the lowest from here on, polymorph S5
udduudduuddu in 101/011/002

Our DFT code, HSE06, polymorph S5, the lowest order, run in supercell 101/011/002
Crystal: 100 atoms, lattice volume = 1162.115 Å³
Magnetization: 0.0000 μB (454.0000 up, 454.0000 down)
Absolute magnetization: 12.3856 μB (∫|ρ↑−ρ↓|, with the PAW one-centre terms)
E sigma→0 (E₀):  -193244.879514 eV

Our DFT code, HSE06, polymorph S5, a rival (uduuuu in 100/010/001), run in supercell 101/011/002
Crystal: 100 atoms, lattice volume = 1162.115 Å³
Magnetization: 8.0000 μB (458.0000 up, 450.0000 down)
Absolute magnetization: 12.5287 μB (∫|ρ↑−ρ↓|, with the PAW one-centre terms)
E sigma→0 (E₀):  -193244.874173 eV

Classical Monte Carlo on the fitted couplings, without anisotropy, polymorph S5. Those that aren't determined keep the damped fit's own values. The order parameter m is the root of the spins' share in their strongest wavevector, and the other columns are the largest cell's. χ is from the net moment's mean square with nothing subtracted, so in a cell with a net moment it grows with the cell
T (K)  m, 288 spins  m, 1440 spins  m, 4032 spins  C (k_B a spin)  χ (μB/T a spin)  net moment / saturation  wavevector
0.78   0.795         0.832          0.843          0.94            0.025            0.006                    0.5 0.5 0.5
1.04   0.723         0.766          0.794          0.97            0.0224           0.006                    0.5 0.5 0.5
1.38   0.711         0.700          0.733          1.12            0.0212           0.007                    0.5 0.5 0.5
1.82   0.632         0.559          0.581          1.23            0.0239           0.009                    0.5 0.5 0.5
2.26   0.572         0.528          0.516          1.22            0.023            0.010                    0.5 0.5 0.5
2.99   0.490         0.338          0.260          1.01            0.0209           0.011                    0.5 0.375 0.5
3.97   0.369         0.193          0.127          0.93            0.0202           0.012                    0.5 0.25 0.5
5      0.298         0.157          0.100          0.70            0.0182           0.013                    0.429 0.875 0.5

Peaks in that Monte Carlo, polymorph S5
spins  peak of m's variance (K)  maximum of smoothed C (K)  its height (k_B a spin)
288    0.91                      3.45                       1.37
1440   1.66                      2.79                       1.19
4032   2.57                      2.6                        1.29
peak of m's variance for 8 sets of couplings drawn from the fit's errors, each cooled through half as many temperatures, 288 spins (K): 2.91, 2.27, 0.85, 1.75, 0.62, 0.79, 1.78, 2.75
their standard deviation (K): 0.9
m at the lowest temperature (0.311 K), from the smallest cell to the largest: 0.924, 0.932, 0.937
the largest cell's strongest wavevector at the 31 temperatures below the peak: 0.5 0.5 0.5 at 31
its highest m there: 0.937

The lowest order after its own relaxation in r²SCAN+U+D4, polymorph S5. A supercell has its own k-mesh, so this energy doesn't compare with the primitive cell's
state         atoms  volume (Å³ an atom)  space group  E (eV)         gap (eV)  moments (μB)
lowest order  100    11.62                P-1          -193594.56337  1.819     O |m| 0.00 to 0.10 Cu |m| 0.66 to 0.74



Our DFT code, the lowest of the runs with spin–orbit coupling, polymorph S5. Fully relativistic potentials give this energy a zero of its own.
r²SCAN+U gives a shell that isn't half full too little orbital moment, in an f shell by several times, so its orbital and total moments here are unreliable
Magnetization: |M| = 0.0000 μB,  M = (-0.0000, +0.0000, +0.0000) μB
E sigma→0 (E₀):  -193511.971049 eV
--- Hubbard shell moments (per corrected site; Tr N in electrons; μ in μ_B) ---
  shell 0 (Cu): Tr N=9.2066  μ_S=(+0.5215, -0.1260, +0.4664)  μ_L=(+0.0648, -0.0064, +0.0318)  μ=(+0.5863, -0.1323, +0.4982)
  shell 1 (Cu): Tr N=9.2500  μ_S=(-0.4714, +0.1137, -0.4216)  μ_L=(-0.0155, -0.0036, -0.0305)  μ=(-0.4868, +0.1101, -0.4521)
  shell 2 (Cu): Tr N=9.2250  μ_S=(-0.4966, +0.1196, -0.4441)  μ_L=(-0.0374, -0.0161, -0.0238)  μ=(-0.5340, +0.1035, -0.4680)
  shell 3 (Cu): Tr N=9.2251  μ_S=(+0.4965, -0.1196, +0.4440)  μ_L=(+0.0373, +0.0161, +0.0238)  μ=(+0.5339, -0.1035, +0.4678)
  shell 4 (Cu): Tr N=9.2641  μ_S=(+0.4496, -0.1086, +0.4027)  μ_L=(+0.0140, +0.0047, +0.0319)  μ=(+0.4636, -0.1039, +0.4345)
  (the other shells' lines are left out)

Our DFT code, high-frequency dielectric tensor by linear response in HSE06, polymorph S5, and the hybrid's share of exact exchange
  4.489   -0.095    0.055
 -0.095    4.638   -0.096
  0.055   -0.096    4.306
3 / trace = 3 / 13.433 = 0.223
Our DFT code warned that the k-mesh looks too coarse for this response.

On the structure relaxed in r2SCAN+EpsX+D4, polymorph S5 (100 atoms, P-1, 11.428 Å³ an atom). The gaps are between the points of a coarse k-mesh, and so are upper limits
method and order                E (eV)         gap (eV)  net moment (μB)  moments (μB)
r2SCAN+EpsX+D4, lowest order    -193524.69153  4.3       0.0              Cu |m| 0.74 to 0.81
r2SCAN+EpsX+D4, parallel spins  -193524.69184  4.055     12.0             Cu |m| 0.75 to 0.81
HSE06+D4, lowest order          -193265.04495  3.198     0.0              Cu |m| 0.71 to 0.78

The lowest order's own cell after that relaxation, and its moments over 0.3 μB, polymorph S5
a =  10.1899   0.0047   0.0126  (Å; length 10.190)
b =   3.4217  -9.6883  -0.0065  (Å; length 10.275)
c =   4.9144  -3.0150 -11.5712  (Å; length 12.928)
element  fractional position   moment (μB)
Cu       0.8173 0.6439 0.3171  +0.81
Cu       0.5003 0.4998 0.5001  -0.76
Cu       0.0954 0.3838 0.2045  -0.78
Cu       0.4053 0.6156 0.7958  +0.78
Cu       0.0003 0.4998 0.0001  +0.74
Cu       0.6834 0.3556 0.6830  -0.81
Cu       0.3173 0.6439 0.3171  -0.81
Cu       0.0003 0.4998 0.5001  +0.76
Cu       0.5954 0.3838 0.2045  +0.78
Cu       0.9053 0.6156 0.7958  -0.78
Cu       0.5003 0.4998 0.0001  -0.74
Cu       0.1834 0.3556 0.6830  +0.81

### Limits

An order is the lowest only among the collinear ones that were tried, and on the one state of the open shells that they started from. Any temperature is for classical spins with fitted couplings. For an open f shell that isn't half filled, those leave out the shell's large anisotropy, and the temperature is no prediction.

## Charges and bonding of Y2V4Cu3O16 in polymorph S5

It is one ordered structure, in space group P-1.

Bader's analysis divides space at the surfaces across which the electron density has no gradient, so that each nucleus has a basin. The basins were found in the density of all electrons, rebuilt from the projector-augmented waves, with the weights of Yu and Trinkle in critic2. The smooth valence density was then added up in them, since a grid can't resolve the cusps at the nuclei.

The cell has 50 atoms, and these vectors in Å, which fix the axes x, y and z and all fractional coordinates: a₁ = (5.1172, -0.0030, 0.0060); a₂ = (1.6704, 9.7334, 0.0283); a₃ = (0.1776, 3.0496, 11.6025). The density is that of r²SCAN+rVV10 in VASP at 600 eV, on a 4×2×2 mesh of k-points, and is tabulated on a grid of 90×180×200 points. A Hubbard U − J of 3.6 eV on the d shell of Cu is added, as calculated in VASP for this composition, chosen within the range tried to match HSE06's moment, and the structure is kept as it was relaxed, without a U and with the relaxation's own spins. The spins are in the lowest collinear order that was found for a cell of 50 atoms, with opposed sublattices.

```
       N       E                     dE             d eps       ncg     rms          rms(c)
DAV:   1     0.155489197764E+05    0.15549E+05   -0.20263E+05 15018   0.310E+03
DAV:   2     0.385720819778E+04   -0.11692E+05   -0.11169E+05 15760   0.139E+03
DAV:   3     0.450018306801E+03   -0.34072E+04   -0.31973E+04 22688   0.963E+02
DAV:   4    -0.475428520636E+03   -0.92545E+03   -0.80804E+03 25932   0.628E+02
DAV:   5    -0.782303024433E+03   -0.30687E+03   -0.28664E+03 26192   0.422E+02
DAV:   6    -0.848542501278E+03   -0.66239E+02   -0.65203E+02 26112   0.233E+02    0.102E+02
DAV:   7    -0.585084825688E+03    0.26346E+03   -0.23033E+02 24848   0.188E+02    0.700E+01
DAV:   8    -0.598398700796E+03   -0.13314E+02   -0.36376E+02 25352   0.156E+02    0.754E+01
DAV:   9    -0.589038697181E+03    0.93600E+01   -0.80659E+01 24512   0.103E+02    0.662E+01
DAV:  10    -0.592973454040E+03   -0.39348E+01   -0.14324E+01 25600   0.302E+01    0.665E+01
DAV:  11    -0.576849869982E+03    0.16124E+02   -0.81267E+01 24192   0.153E+02    0.303E+01
DAV:  12    -0.575411414316E+03    0.14385E+01   -0.20677E+01 25552   0.384E+01    0.244E+01
DAV:  13    -0.571722958514E+03    0.36885E+01   -0.32785E+00 24384   0.225E+01    0.157E+01
DAV:  14    -0.571802448856E+03   -0.79490E-01   -0.97009E-01 21152   0.129E+01    0.154E+01
DAV:  15    -0.572611806406E+03   -0.80936E+00   -0.43103E-01 23552   0.144E+01    0.153E+01
DAV:  16    -0.572160390117E+03    0.45142E+00   -0.10623E+00 21552   0.188E+01    0.115E+01
DAV:  17    -0.571279402144E+03    0.88099E+00   -0.31710E+00 24352   0.163E+01    0.787E+00
DAV:  18    -0.571338708682E+03   -0.59307E-01   -0.53127E-01 25784   0.675E+00    0.866E+00
DAV:  19    -0.571150121739E+03    0.18859E+00   -0.38387E-01 24232   0.132E+01    0.739E+00
DAV:  20    -0.570938515239E+03    0.21161E+00   -0.28052E-01 23096   0.856E+00    0.535E+00
DAV:  21    -0.570833169659E+03    0.10535E+00   -0.20744E-01 23968   0.393E+00    0.347E+00
DAV:  22    -0.570869752974E+03   -0.36583E-01   -0.41535E-02 24800   0.333E+00    0.429E+00
DAV:  23    -0.570812116324E+03    0.57637E-01   -0.52890E-02 20488   0.419E+00    0.326E+00
DAV:  24    -0.570757941043E+03    0.54175E-01   -0.22772E-01 23504   0.613E+00    0.826E-01
DAV:  25    -0.570765089647E+03   -0.71486E-02   -0.29662E-02 23536   0.196E+00    0.999E-01
DAV:  26    -0.570756733659E+03    0.83560E-02   -0.24074E-02 20200   0.285E+00    0.271E-01
DAV:  27    -0.570758098226E+03   -0.13646E-02   -0.30887E-02 25288   0.185E+00    0.480E-01
DAV:  28    -0.570757901454E+03    0.19677E-03   -0.12450E-02 21640   0.176E+00    0.251E-01
DAV:  29    -0.570758128093E+03   -0.22664E-03   -0.25715E-03 23760   0.306E-01    0.179E-01
DAV:  30    -0.570758044234E+03    0.83859E-04   -0.19246E-04 19120   0.128E-01    0.151E-01
DAV:  31    -0.570757799275E+03    0.24496E-03   -0.25541E-04 15568   0.264E-01    0.120E-01
DAV:  32    -0.570757795550E+03    0.37257E-05   -0.35252E-04 19320   0.197E-01    0.123E-01
DAV:  33    -0.570757600539E+03    0.19501E-03   -0.20963E-04 17656   0.244E-01    0.640E-02
DAV:  34    -0.570757488244E+03    0.11230E-03   -0.12877E-04 16480   0.173E-01    0.173E-02
DAV:  35    -0.570757429278E+03    0.58966E-04   -0.33357E-05 10384   0.873E-02    0.173E-02
DAV:  36    -0.570757452642E+03   -0.23364E-04   -0.13552E-05  9240   0.831E-02    0.135E-02
DAV:  37    -0.570757463115E+03   -0.10473E-04   -0.69396E-06  9136   0.362E-02
   1 F= -.57075746E+03 E0= -.57075746E+03  d E =-.211195-101  mag=     4.0000
```

This is critic2's table, with the atoms in order of atomic number. Volumes are in bohr³, each of 0.14818 Å³. The last column has the valence electrons in each basin, and the columns cp, ncp and mult, which label the sites, aren't used. Nor are Pop and Lap, the sums of the whole density and its Laplacian, which the cusps spoil.

```
* Integrated atomic properties
# Integrable properties 1 to 4
# Id   cp   ncp   Name  Z   mult     Volume            Pop             Lap          electrons
  1    1    1      O    8   --   9.52835502E+01  9.00400890E+00  1.44546087E+00  6.96810687E+00
  2    2    2      O    8   --   8.91722241E+01  9.06218383E+00  2.59027815E-01  6.97167547E+00
  3    3    3      O    8   --   8.76447254E+01  9.14899845E+00 -6.15958010E-02  7.14897290E+00
  4    4    4      O    8   --   8.90634113E+01  9.14380883E+00  3.27404718E-01  7.16217851E+00
  5    5    5      O    8   --   8.58614804E+01  9.03483499E+00 -2.39365580E-02  7.05718587E+00
  6    6    6      O    8   --   7.79599667E+01  9.09500775E+00 -4.25153809E+00  7.08330476E+00
  7    7    7      O    8   --   7.94574073E+01  9.10829500E+00  2.55633287E-02  7.12486131E+00
  8    8    8      O    8   --   9.22083710E+01  9.07522873E+00  9.42956791E-01  7.06340612E+00
  9    9    9      O    8   --   8.89938402E+01  9.14493097E+00 -4.60155474E-02  7.15891031E+00
  10   10   10     O    8   --   8.73224322E+01  9.15519282E+00 -2.54342024E-02  7.15298489E+00
  11   11   11     O    8   --   9.77321495E+01  9.05598470E+00  9.25163008E-01  7.06566099E+00
  12   12   1      O    8   --   9.52835312E+01  9.00401195E+00  1.44542849E+00  6.96810767E+00
  13   13   12     O    8   --   8.52455196E+01  9.14400949E+00 -1.06489818E+00  7.15062482E+00
  14   14   13     O    8   --   8.52076073E+01  9.15083520E+00 -5.27562688E-01  7.16727188E+00
  15   15   14     O    8   --   9.30711877E+01  9.12296602E+00 -2.90475288E-01  7.13392322E+00
  16   16   15     O    8   --   8.11816414E+01  9.06201306E+00 -1.54799510E-01  7.08134725E+00
  17   17   6      O    8   --   7.79599892E+01  9.09500756E+00 -4.25151902E+00  7.08330494E+00
  18   18   5      O    8   --   8.58615108E+01  9.03483592E+00 -2.39356849E-02  7.05718642E+00
  19   19   9      O    8   --   8.89937705E+01  9.14493430E+00 -4.60302749E-02  7.15890742E+00
  20   20   10     O    8   --   8.73226680E+01  9.15519408E+00 -2.54329849E-02  7.15299010E+00
  21   21   2      O    8   --   8.91720936E+01  9.06218310E+00  2.59013415E-01  6.97167418E+00
  22   22   16     O    8   --   7.92359631E+01  9.05519926E+00 -9.29718131E-01  7.05999106E+00
  23   23   15     O    8   --   8.11815629E+01  9.06201466E+00 -1.54805235E-01  7.08134434E+00
  24   24   14     O    8   --   9.30711718E+01  9.12296541E+00 -2.90438451E-01  7.13392347E+00
  25   25   3      O    8   --   8.76447405E+01  9.14899861E+00 -6.15893024E-02  7.14897267E+00
  26   26   4      O    8   --   8.90632496E+01  9.14380727E+00  3.27387517E-01  7.16217658E+00
  27   27   16     O    8   --   7.92360080E+01  9.05519637E+00 -9.29588765E-01  7.05999257E+00
  28   28   8      O    8   --   9.22083243E+01  9.07523037E+00  9.42880713E-01  7.06340584E+00
  29   29   13     O    8   --   8.52076119E+01  9.15083591E+00 -5.27557341E-01  7.16727469E+00
  30   30   12     O    8   --   8.52455179E+01  9.14401144E+00 -1.06491262E+00  7.15062404E+00
  31   31   11     O    8   --   9.77322815E+01  9.05598336E+00  9.25259257E-01  7.06566192E+00
  32   32   7      O    8   --   7.94573281E+01  9.10829397E+00  2.55504681E-02  7.12486003E+00
  33   33   17     V    23  --   4.90932495E+01  2.09523220E+01  5.25501671E-01  1.07442259E+01
  34   34   18     V    23  --   4.88793764E+01  2.06813539E+01  3.93520117E-01  1.07505152E+01
  35   35   19     V    23  --   4.80069093E+01  2.10679904E+01  2.71030321E-01  1.07504067E+01
  36   36   20     V    23  --   4.76915388E+01  2.05292184E+01 -2.12225946E-02  1.07451058E+01
  37   37   18     V    23  --   4.88793772E+01  2.06813539E+01  3.93513512E-01  1.07505164E+01
  38   38   17     V    23  --   4.90932667E+01  2.09523249E+01  5.25511461E-01  1.07442269E+01
  39   39   20     V    23  --   4.76915429E+01  2.05292179E+01 -2.12207958E-02  1.07451063E+01
  40   40   19     V    23  --   4.80068654E+01  2.10679835E+01  2.71032261E-01  1.07504032E+01
  41   41   21     Cu   29  --   6.27397009E+01  2.66428306E+01 -5.53147208E-01  1.76549033E+01
  42   42   22     Cu   29  --   7.38279052E+01  5.22015952E+01  1.36692987E+00  1.77166414E+01
  43   43   23     Cu   29  --   6.53568563E+01  2.72161739E+01  1.71406667E+00  1.76792585E+01
  44   44   23     Cu   29  --   6.53568501E+01  2.72161740E+01  1.71414533E+00  1.76792593E+01
  45   45   24     Cu   29  --   7.10139810E+01  5.22497325E+01 -2.88842873E-02  1.77643735E+01
  46   46   21     Cu   29  --   6.27397102E+01  2.66428292E+01 -5.53131000E-01  1.76549042E+01
  47   47   25     Y    39  --   8.01743971E+01  3.59109507E+01  3.69757589E-01  8.68841830E+00
  48   48   26     Y    39  --   7.96814940E+01  3.54554428E+01  8.17679941E-02  8.69624697E+00
  49   49   26     Y    39  --   7.96815057E+01  3.54554438E+01  8.17655886E-02  8.69624731E+00
  50   50   25     Y    39  --   8.01744402E+01  3.59109570E+01  3.69750784E-01  8.68842329E+00
------------------------------------------------------------------------------------------------
  Sum                            3.89737180E+03  8.12490897E+02  4.50919857E-11  4.53999996E+02
```

critic2 took 11.2 s, reading the grids included, with 16 threads (AMD EPYC).

The basins hold 454.000 of the cell's 454 valence electrons, and fill 577.53 of its 577.53 Å³. An atom's charge is the valence count that the calculation gives it, less the electrons N in its basin. Its radius is that of a sphere of the basin's volume.

The moments are sums of VASP's spin density in soft-edged spheres round the atoms, as large as can be without overlapping (radii Cu 0.84 Å). They miss the spin between the spheres, so they can lie below VASP's projected moments.

| Site | Atoms | Fractional position | Valence | N | Charge (e) | Volume (Å³) | Radius (Å) | Moment in a sphere (μB) |
| --- | --- | --- | --- | --- | --- | --- | --- | --- |
| Y1 | 2 | 0.763 0.940 0.616 | 11 | 8.688 | +2.312 | 11.88 | 1.42 | 0.00, 0.00 |
| Y2 | 2 | 0.731 0.060 0.887 | 11 | 8.696 | +2.304 | 11.81 | 1.41 | 0.00, 0.00 |
| V1 | 2 | 0.178 0.307 0.921 | 13 | 10.744 | +2.256 | 7.27 | 1.20 | +0.03, +0.03 |
| V2 | 2 | 0.336 0.695 0.583 | 13 | 10.751 | +2.249 | 7.24 | 1.20 | +0.01, +0.01 |
| V3 | 2 | 0.179 0.178 0.651 | 13 | 10.750 | +2.250 | 7.11 | 1.19 | 0.00, 0.00 |
| V4 | 2 | 0.298 0.819 0.851 | 13 | 10.745 | +2.255 | 7.07 | 1.19 | +0.02, +0.02 |
| Cu1 | 2 | 0.596 0.356 0.682 | 19 | 17.655 | +1.345 | 9.30 | 1.30 | +0.77, +0.77 |
| Cu2 | 1 | 0.000 0.500 0.500 | 19 | 17.717 | +1.283 | 10.94 | 1.38 | -0.72 |
| Cu3 | 2 | 0.766 0.612 0.797 | 19 | 17.679 | +1.321 | 9.68 | 1.32 | +0.75, +0.75 |
| Cu4 | 1 | 0.500 0.500 0.000 | 19 | 17.764 | +1.236 | 10.52 | 1.36 | +0.70 |
| O1 | 2 | 0.045 0.571 0.165 | 6 | 6.968 | -0.968 | 14.12 | 1.50 | +0.04, +0.04 |
| O2 | 2 | 0.244 0.656 0.919 | 6 | 6.972 | -0.972 | 13.21 | 1.47 | +0.05, +0.05 |
| O3 | 2 | 0.448 0.853 0.525 | 6 | 7.149 | -1.149 | 12.99 | 1.46 | 0.00, 0.00 |
| O4 | 2 | 0.003 0.918 0.788 | 6 | 7.162 | -1.162 | 13.20 | 1.47 | 0.00, 0.00 |
| O5 | 2 | 0.250 0.346 0.591 | 6 | 7.057 | -1.057 | 12.72 | 1.45 | -0.02, -0.02 |
| O6 | 2 | 0.743 0.378 0.528 | 6 | 7.083 | -1.083 | 11.55 | 1.40 | 0.00, 0.00 |
| O7 | 2 | 0.543 0.791 0.753 | 6 | 7.125 | -1.125 | 11.77 | 1.41 | +0.04, +0.04 |
| O8 | 2 | 0.571 0.566 0.671 | 6 | 7.063 | -1.063 | 13.66 | 1.48 | +0.06, +0.06 |
| O9 | 2 | 0.064 0.146 0.967 | 6 | 7.159 | -1.159 | 13.19 | 1.47 | 0.00, 0.00 |
| O10 | 2 | 0.468 0.076 0.719 | 6 | 7.153 | -1.153 | 12.94 | 1.46 | 0.00, 0.00 |
| O11 | 2 | 0.054 0.720 0.656 | 6 | 7.066 | -1.066 | 14.48 | 1.51 | 0.00, 0.00 |
| O12 | 2 | 0.071 0.090 0.559 | 6 | 7.151 | -1.151 | 12.63 | 1.44 | 0.00, 0.00 |
| O13 | 2 | 0.428 0.904 0.941 | 6 | 7.167 | -1.167 | 12.63 | 1.44 | 0.00, 0.00 |
| O14 | 2 | 0.459 0.288 0.837 | 6 | 7.134 | -1.134 | 13.79 | 1.49 | +0.04, +0.04 |
| O15 | 2 | 0.918 0.206 0.738 | 6 | 7.081 | -1.081 | 12.03 | 1.42 | +0.03, +0.03 |
| O16 | 2 | 0.252 0.374 0.036 | 6 | 7.060 | -1.060 | 11.74 | 1.41 | +0.08, +0.08 |

For an error bar the charges were found again in r²SCAN+U with lighter settings: 500 eV, a 2×1×1 mesh, a grid of 72×144×180 points and no rVV10.

```
* Integrated atomic properties
# Integrable properties 1 to 4
# Id   cp   ncp   Name  Z   mult     Volume            Pop             Lap          electrons
  1    1    1      O    8   --   9.50133586E+01  8.95134600E+00 -3.12428351E+00  6.96103979E+00
  2    2    2      O    8   --   8.89797698E+01  8.91052983E+00 -5.15502716E-01  6.96602060E+00
  3    3    3      O    8   --   8.74658226E+01  9.13063916E+00 -3.08272908E-01  7.14446359E+00
  4    4    4      O    8   --   8.89675709E+01  9.17764158E+00  9.99967823E-02  7.15854449E+00
  5    5    5      O    8   --   8.56634024E+01  9.05963200E+00 -2.83510421E-01  7.05248586E+00
  6    6    6      O    8   --   7.79890337E+01  9.03622833E+00 -1.58618711E+01  7.07980722E+00
  7    7    7      O    8   --   7.93733064E+01  9.13074241E+00 -4.28216555E-02  7.11982439E+00
  8    8    8      O    8   --   9.21393103E+01  9.04457966E+00 -1.00514048E+00  7.06059050E+00
  9    9    9      O    8   --   8.87866183E+01  9.17100714E+00  8.98440965E-01  7.15426337E+00
  10   10   10     O    8   --   8.71681733E+01  9.12624831E+00 -6.18755721E-02  7.14864254E+00
  11   11   11     O    8   --   9.77588049E+01  9.07017389E+00  6.70812938E+00  7.06171429E+00
  12   12   1      O    8   --   9.50133586E+01  8.95134600E+00 -3.12428352E+00  6.96103979E+00
  13   13   12     O    8   --   8.52418351E+01  9.19240328E+00 -2.94546086E+00  7.14694254E+00
  14   14   13     O    8   --   8.51535599E+01  9.15398958E+00 -2.77571351E+00  7.16335209E+00
  15   15   14     O    8   --   9.32557259E+01  9.11725143E+00  4.02908595E+00  7.13131943E+00
  16   16   15     O    8   --   8.11724581E+01  9.09025241E+00 -5.06149272E-01  7.07748592E+00
  17   17   6      O    8   --   7.79890337E+01  9.03622833E+00 -1.58618711E+01  7.07980722E+00
  18   18   5      O    8   --   8.56634024E+01  9.05963200E+00 -2.83510422E-01  7.05248586E+00
  19   19   9      O    8   --   8.87866183E+01  9.17100714E+00  8.98440965E-01  7.15426337E+00
  20   20   10     O    8   --   8.71681733E+01  9.12624831E+00 -6.18755720E-02  7.14864254E+00
  21   21   2      O    8   --   8.89797698E+01  8.91052983E+00 -5.15502716E-01  6.96602060E+00
  22   22   16     O    8   --   7.92653077E+01  9.06191208E+00 -1.44939421E+01  7.05677272E+00
  23   23   15     O    8   --   8.11724581E+01  9.09025241E+00 -5.06149272E-01  7.07748592E+00
  24   24   14     O    8   --   9.32557259E+01  9.11725143E+00  4.02908595E+00  7.13131943E+00
  25   25   3      O    8   --   8.74658226E+01  9.13063916E+00 -3.08272908E-01  7.14446359E+00
  26   26   4      O    8   --   8.89675709E+01  9.17764158E+00  9.99967823E-02  7.15854449E+00
  27   27   16     O    8   --   7.92653077E+01  9.06191208E+00 -1.44939421E+01  7.05677272E+00
  28   28   8      O    8   --   9.21393103E+01  9.04457966E+00 -1.00514048E+00  7.06059050E+00
  29   29   13     O    8   --   8.51535599E+01  9.15398958E+00 -2.77571351E+00  7.16335209E+00
  30   30   12     O    8   --   8.52418351E+01  9.19240328E+00 -2.94546086E+00  7.14694254E+00
  31   31   11     O    8   --   9.77588049E+01  9.07017389E+00  6.70812938E+00  7.06171429E+00
  32   32   7      O    8   --   7.93733064E+01  9.13074241E+00 -4.28216555E-02  7.11982439E+00
  33   33   17     V    23  --   4.93772791E+01  2.23429948E+01 -9.58892800E-02  1.07603725E+01
  34   34   18     V    23  --   4.91303453E+01  2.30419012E+01  4.48298127E-01  1.07659506E+01
  35   35   19     V    23  --   4.80647297E+01  2.07024328E+01  1.63606418E-01  1.07646276E+01
  36   36   20     V    23  --   4.78623081E+01  2.01700467E+01 -6.11506767E-02  1.07600786E+01
  37   37   18     V    23  --   4.91303453E+01  2.30419012E+01  4.48298127E-01  1.07659506E+01
  38   38   17     V    23  --   4.93772791E+01  2.23429948E+01 -9.58892800E-02  1.07603725E+01
  39   39   20     V    23  --   4.78623081E+01  2.01700467E+01 -6.11506767E-02  1.07600786E+01
  40   40   19     V    23  --   4.80647297E+01  2.07024328E+01  1.63606418E-01  1.07646276E+01
  41   41   21     Cu   29  --   6.28645792E+01  2.99391066E+01  8.41384142E-01  1.76559784E+01
  42   42   22     Cu   29  --   7.34205640E+01  7.13377560E+01  3.13657010E+01  1.77159470E+01
  43   43   23     Cu   29  --   6.55592512E+01  2.68648724E+01 -1.66963218E+00  1.76815731E+01
  44   44   23     Cu   29  --   6.55592512E+01  2.68648724E+01 -1.66963218E+00  1.76815731E+01
  45   45   24     Cu   29  --   7.06032379E+01  7.13860595E+01  2.63222909E+01  1.77636476E+01
  46   46   21     Cu   29  --   6.28645792E+01  2.99391066E+01  8.41384142E-01  1.76559784E+01
  47   47   25     Y    39  --   8.04489810E+01  3.73474960E+01  1.17482955E+00  8.69014528E+00
  48   48   26     Y    39  --   7.99724697E+01  3.50899382E+01  5.43449042E-01  8.69820029E+00
  49   49   26     Y    39  --   7.99724697E+01  3.50899382E+01  5.43449042E-01  8.69820029E+00
  50   50   25     Y    39  --   8.04489810E+01  3.73474960E+01  1.17482955E+00  8.69014528E+00
------------------------------------------------------------------------------------------------
  Sum                            3.89737180E+03  8.64570547E+02 -1.77990955E-12  4.53999986E+02
```

critic2 took 7.1 s, reading the grids included, with 16 threads (AMD EPYC).

Then they were found with those settings in the hybrid HSE06, with no U.

```
       N       E                     dE             d eps       ncg     rms          rms(c)
DAV:   1    -0.495178730542E+03   -0.49518E+03   -0.83569E+00  3856   0.344E+01    0.609E+00
DAV:   2    -0.494746695490E+03    0.43204E+00   -0.10678E+00  3864   0.119E+01    0.317E+00
DAV:   3    -0.494803040736E+03   -0.56345E-01   -0.43463E-01  3976   0.654E+00    0.297E+00
DAV:   4    -0.494784980265E+03    0.18060E-01   -0.53296E-02  3600   0.282E+00    0.210E+00
DAV:   5    -0.494781694831E+03    0.32854E-02   -0.40166E-02  3504   0.156E+00    0.137E+00
DAV:   6    -0.494781502412E+03    0.19242E-03   -0.23374E-03  1632   0.855E-01    0.102E+00
DAV:   7    -0.494780360054E+03    0.11424E-02   -0.17003E-03  1568   0.677E-01    0.751E-01
DAV:   8    -0.494780159789E+03    0.20027E-03   -0.16194E-03  1440   0.418E-01    0.559E-01
DAV:   9    -0.494779996189E+03    0.16360E-03   -0.14433E-03  1416   0.460E-01    0.421E-01
DAV:  10    -0.494779943171E+03    0.53018E-04   -0.98235E-04  1448   0.430E-01    0.318E-01
DAV:  11    -0.494779993753E+03   -0.50582E-04   -0.13460E-03  1424   0.365E-01    0.243E-01
DAV:  12    -0.494780040450E+03   -0.46697E-04   -0.75392E-04  1344   0.425E-01    0.187E-01
DAV:  13    -0.494780098359E+03   -0.57909E-04   -0.72934E-04  1344   0.307E-01    0.149E-01
DAV:  14    -0.494780157557E+03   -0.59198E-04   -0.60801E-04  1344   0.371E-01
   1 F= -.49478016E+03 E0= -.49478016E+03  d E =-.385810E-25  mag=     4.0000
```

```
* Integrated atomic properties
# Integrable properties 1 to 4
# Id   cp   ncp   Name  Z   mult     Volume            Pop             Lap          electrons
  1    1    1      O    8   --   9.51622638E+01  8.96884133E+00 -3.35927510E+00  6.97798752E+00
  2    2    2      O    8   --   8.90562042E+01  8.93042511E+00 -4.83983876E-01  6.98542372E+00
  3    3    3      O    8   --   8.76854784E+01  9.15479383E+00 -1.78341901E-01  7.16835427E+00
  4    4    4      O    8   --   8.91809797E+01  9.20143436E+00  1.19968750E-01  7.18216094E+00
  5    5    5      O    8   --   8.57372451E+01  9.08050110E+00 -3.45217382E-01  7.07298694E+00
  6    6    6      O    8   --   7.80525214E+01  9.05643268E+00 -1.57292087E+01  7.09965980E+00
  7    7    7      O    8   --   7.94936501E+01  9.15263994E+00 -2.23699047E-02  7.14147737E+00
  8    8    8      O    8   --   9.22980029E+01  9.06642345E+00 -1.08807357E+00  7.08209402E+00
  9    9    9      O    8   --   8.90011582E+01  9.19514170E+00  8.18229469E-01  7.17816203E+00
  10   10   10     O    8   --   8.73516902E+01  9.14921721E+00  1.72324371E-01  7.17147418E+00
  11   11   11     O    8   --   9.78963447E+01  9.09077871E+00  6.72218016E+00  7.08199649E+00
  12   12   1      O    8   --   9.51622524E+01  8.96884121E+00 -3.35922761E+00  6.97798739E+00
  13   13   12     O    8   --   8.54404761E+01  9.21544559E+00 -2.92666870E+00  7.16989482E+00
  14   14   13     O    8   --   8.53673533E+01  9.17794995E+00 -2.73448826E+00  7.18721654E+00
  15   15   14     O    8   --   9.33836285E+01  9.13787475E+00  3.52673669E+00  7.15184310E+00
  16   16   15     O    8   --   8.13240273E+01  9.11243418E+00 -5.04794476E-01  7.09942744E+00
  17   17   6      O    8   --   7.80525202E+01  9.05643273E+00 -1.57292456E+01  7.09965979E+00
  18   18   5      O    8   --   8.57372540E+01  9.08050162E+00 -3.45220290E-01  7.07298734E+00
  19   19   9      O    8   --   8.90011647E+01  9.19514180E+00  8.18224229E-01  7.17816208E+00
  20   20   10     O    8   --   8.73516882E+01  9.14921724E+00  1.72330483E-01  7.17147405E+00
  21   21   2      O    8   --   8.90562243E+01  8.93042555E+00 -4.83989701E-01  6.98542439E+00
  22   22   16     O    8   --   7.94300971E+01  9.08633277E+00 -1.41893946E+01  7.08085818E+00
  23   23   15     O    8   --   8.13240211E+01  9.11243391E+00 -5.04790453E-01  7.09942701E+00
  24   24   14     O    8   --   9.33836238E+01  9.13787458E+00  3.52673148E+00  7.15184306E+00
  25   25   3      O    8   --   8.76854651E+01  9.15479312E+00 -1.78346162E-01  7.16835382E+00
  26   26   4      O    8   --   8.91809940E+01  9.20143447E+00  1.19968506E-01  7.18216114E+00
  27   27   16     O    8   --   7.94300972E+01  9.08633279E+00 -1.41893177E+01  7.08085818E+00
  28   28   8      O    8   --   9.22980156E+01  9.06642374E+00 -1.08801853E+00  7.08209444E+00
  29   29   13     O    8   --   8.53673624E+01  9.17795027E+00 -2.73448479E+00  7.18721695E+00
  30   30   12     O    8   --   8.54404636E+01  9.21544530E+00 -2.92667569E+00  7.16989446E+00
  31   31   11     O    8   --   9.78963227E+01  9.09077778E+00  6.72214739E+00  7.08199569E+00
  32   32   7      O    8   --   7.94936501E+01  9.15263981E+00 -2.23722353E-02  7.14147740E+00
  33   33   17     V    23  --   4.89795442E+01  2.22745928E+01 -1.80410992E-01  1.06932275E+01
  34   34   18     V    23  --   4.87241290E+01  2.29732189E+01  9.21296837E-02  1.06985165E+01
  35   35   19     V    23  --   4.76438246E+01  2.06323474E+01  1.91298098E-01  1.06961027E+01
  36   36   20     V    23  --   4.74516088E+01  2.01005069E+01 -4.55063595E-02  1.06920755E+01
  37   37   18     V    23  --   4.87241543E+01  2.29732204E+01  9.21337065E-02  1.06985175E+01
  38   38   17     V    23  --   4.89795441E+01  2.22745928E+01 -1.80408284E-01  1.06932274E+01
  39   39   20     V    23  --   4.74516018E+01  2.01005065E+01 -4.55046066E-02  1.06920749E+01
  40   40   19     V    23  --   4.76438267E+01  2.06323479E+01  1.91299931E-01  1.06961029E+01
  41   41   21     Cu   29  --   6.29302893E+01  2.99338699E+01  6.87494642E-01  1.76502472E+01
  42   42   22     Cu   29  --   7.33989746E+01  7.13272623E+01  3.18298109E+01  1.77055759E+01
  43   43   23     Cu   29  --   6.55681557E+01  2.68564345E+01 -1.61019851E+00  1.76725259E+01
  44   44   23     Cu   29  --   6.55681515E+01  2.68564335E+01 -1.61021824E+00  1.76725256E+01
  45   45   24     Cu   29  --   7.04962398E+01  7.13743016E+01  2.69433481E+01  1.77517844E+01
  46   46   21     Cu   29  --   6.29302854E+01  2.99338703E+01  6.87477659E-01  1.76502470E+01
  47   47   25     Y    39  --   8.00282618E+01  3.73221535E+01  1.16285206E+00  8.66473050E+00
  48   48   26     Y    39  --   7.95513710E+01  3.50646423E+01  5.18104826E-01  8.67286935E+00
  49   49   26     Y    39  --   7.95513466E+01  3.50646398E+01  5.18106084E-01  8.67286995E+00
  50   50   25     Y    39  --   8.00282548E+01  3.73221486E+01  1.16285503E+00  8.66473049E+00
------------------------------------------------------------------------------------------------
  Sum                            3.89737180E+03  8.64570423E+02 -9.36390965E-11  4.53999986E+02
```

The error bar is the root of the sum of the squares of the two changes in each element's mean. It covers the settings and the choice between these two functionals, and not the choice of how to divide space.

| Element | First run (e) | Lighter settings (e) | HSE06 (e) | ± |
| --- | --- | --- | --- | --- |
| Y | +2.308 | +2.306 | +2.331 | 0.025 |
| V | +2.252 | +2.237 | +2.305 | 0.069 |
| Cu | +1.308 | +1.308 | +1.316 | 0.009 |
| O | -1.097 | -1.093 | -1.114 | 0.022 |

Hirshfeld's rule divides space otherwise. It shares the density at each point among the atoms in proportion to their free, neutral densities, and usually gives smaller charges. Here it was applied to the smooth valence density of the first run.

```
* Integrated atomic properties
# Integrable properties 1 to 4
# Id   cp   ncp   Name  Z   mult     Volume            Pop             Lap          electrons
  1    1    1      O    8   --   6.17516069E+01  8.34363848E+00 -1.59771970E+00  6.31574317E+00
  2    2    2      O    8   --   5.85545824E+01  8.38006819E+00 -1.68068471E+00  6.29644992E+00
  3    3    3      O    8   --   5.40226804E+01  8.30464225E+00 -2.37219856E+00  6.30667189E+00
  4    4    4      O    8   --   5.44348704E+01  8.29250940E+00 -2.37990088E+00  6.31285683E+00
  5    5    5      O    8   --   5.52999181E+01  8.28950978E+00 -1.80123081E+00  6.32011278E+00
  6    6    6      O    8   --   5.18170685E+01  8.32548645E+00 -1.82063872E+00  6.32420401E+00
  7    7    7      O    8   --   5.12372738E+01  8.29085186E+00 -2.14255635E+00  6.31431412E+00
  8    8    8      O    8   --   5.81257683E+01  8.34223864E+00 -1.78916994E+00  6.33815979E+00
  9    9    9      O    8   --   5.44182122E+01  8.29222175E+00 -2.38877858E+00  6.30821532E+00
  10   10   10     O    8   --   5.38639314E+01  8.30524659E+00 -2.36914332E+00  6.30525131E+00
  11   11   11     O    8   --   6.01230186E+01  8.29996678E+00 -2.04733918E+00  6.31230937E+00
  12   12   1      O    8   --   6.17516069E+01  8.34364118E+00 -1.59772182E+00  6.31574370E+00
  13   13   12     O    8   --   5.29390206E+01  8.29842370E+00 -2.37539089E+00  6.30701066E+00
  14   14   13     O    8   --   5.27500582E+01  8.29179412E+00 -2.41570450E+00  6.31015972E+00
  15   15   14     O    8   --   5.71621820E+01  8.31486758E+00 -2.10499504E+00  6.33125586E+00
  16   16   15     O    8   --   5.27683326E+01  8.28313579E+00 -2.07560982E+00  6.30739138E+00
  17   17   6      O    8   --   5.18170685E+01  8.32548612E+00 -1.82063838E+00  6.32420405E+00
  18   18   5      O    8   --   5.52999181E+01  8.28950949E+00 -1.80123209E+00  6.32011186E+00
  19   19   9      O    8   --   5.44182122E+01  8.29222670E+00 -2.38878017E+00  6.30821671E+00
  20   20   10     O    8   --   5.38639314E+01  8.30524113E+00 -2.36914560E+00  6.30524686E+00
  21   21   2      O    8   --   5.85545824E+01  8.38006990E+00 -1.68068345E+00  6.29645151E+00
  22   22   16     O    8   --   5.29164845E+01  8.30212374E+00 -1.77772917E+00  6.31642872E+00
  23   23   15     O    8   --   5.27683326E+01  8.28313882E+00 -2.07561140E+00  6.30739098E+00
  24   24   14     O    8   --   5.71621820E+01  8.31486698E+00 -2.10499463E+00  6.33125607E+00
  25   25   3      O    8   --   5.40226804E+01  8.30464227E+00 -2.37219908E+00  6.30667126E+00
  26   26   4      O    8   --   5.44348704E+01  8.29251167E+00 -2.37989829E+00  6.31285953E+00
  27   27   16     O    8   --   5.29164845E+01  8.30212014E+00 -1.77772691E+00  6.31642888E+00
  28   28   8      O    8   --   5.81257683E+01  8.34224098E+00 -1.78917156E+00  6.33816036E+00
  29   29   13     O    8   --   5.27500582E+01  8.29179426E+00 -2.41570433E+00  6.31016126E+00
  30   30   12     O    8   --   5.29390206E+01  8.29842531E+00 -2.37539328E+00  6.30700983E+00
  31   31   11     O    8   --   6.01230186E+01  8.29996373E+00 -2.04733843E+00  6.31230746E+00
  32   32   7      O    8   --   5.12372738E+01  8.29085322E+00 -2.14255468E+00  6.31431555E+00
  33   33   17     V    23  --   1.23727319E+02  2.26741251E+01  4.42884778E+00  1.24612785E+01
  34   34   18     V    23  --   1.21472907E+02  2.24076295E+01  4.44339643E+00  1.24726624E+01
  35   35   19     V    23  --   1.12268652E+02  2.27768021E+01  4.27191361E+00  1.24539410E+01
  36   36   20     V    23  --   1.13424806E+02  2.22381898E+01  4.29615208E+00  1.24483054E+01
  37   37   18     V    23  --   1.21472907E+02  2.24076291E+01  4.44339506E+00  1.24726635E+01
  38   38   17     V    23  --   1.23727319E+02  2.26741271E+01  4.42884520E+00  1.24612783E+01
  39   39   20     V    23  --   1.13424806E+02  2.22381886E+01  4.29615520E+00  1.24483051E+01
  40   40   19     V    23  --   1.12268652E+02  2.27767981E+01  4.27191727E+00  1.24539407E+01
  41   41   21     Cu   29  --   9.38326061E+01  2.74141914E+01  1.60952467E+00  1.84048122E+01
  42   42   22     Cu   29  --   1.02482828E+02  5.29348584E+01  1.20368520E+00  1.84267232E+01
  43   43   23     Cu   29  --   9.78154683E+01  2.79735272E+01  1.56888209E+00  1.84142051E+01
  44   44   23     Cu   29  --   9.78154683E+01  2.79735271E+01  1.56888322E+00  1.84142056E+01
  45   45   24     Cu   29  --   9.64820689E+01  5.29603160E+01  1.03953364E+00  1.84501316E+01
  46   46   21     Cu   29  --   9.38326061E+01  2.74141897E+01  1.60952563E+00  1.84048128E+01
  47   47   25     Y    39  --   1.52785030E+02  3.76538570E+01  5.69956168E+00  1.04335588E+01
  48   48   26     Y    39  --   1.51691657E+02  3.72028100E+01  5.69890539E+00  1.04462683E+01
  49   49   26     Y    39  --   1.51691657E+02  3.72028107E+01  5.69890345E+00  1.04462682E+01
  50   50   25     Y    39  --   1.52785030E+02  3.76538629E+01  5.69955668E+00  1.04335642E+01
------------------------------------------------------------------------------------------------
  Sum                            3.89737180E+03  8.12490897E+02  1.12835075E-10  4.53999996E+02
```

critic2 took 23.3 s, reading the grids included, with 16 threads (AMD EPYC).

| Element | Valence | Mean N | Hirshfeld charge (e) | Bader charge (e) |
| --- | --- | --- | --- | --- |
| Y | 11 | 10.440 | +0.560 | +2.308 |
| V | 13 | 12.459 | +0.541 | +2.252 |
| Cu | 19 | 18.419 | +0.581 | +1.308 |
| O | 6 | 6.314 | -0.314 | -1.097 |

The nominal charges are oxidation states that were assumed with the composition, and not calculated, so they need not be this structure's. Against them the mean Bader charges are Y +2.31 for +3 (77%), V +2.25 for +5 (45%), Cu +1.31 for +2 (65%) and O -1.10 for -2 (55%).

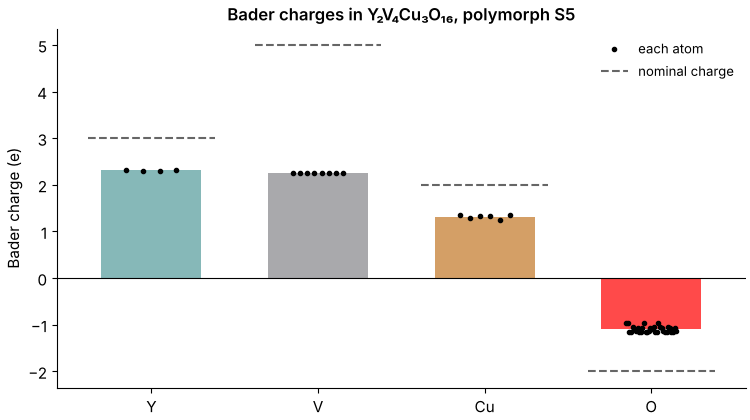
The Bader charge of each atom (dots) and each element's mean (bars), with the assumed nominal charges (dashed).

Neighbours are pairs with no third atom in the sphere that they span, and within 1.2 times either atom's nearest distance, with each distance scaled by the two covalent radii. A contact with under a fifth of the density of the densest one between the same elements is left out, as is one whose line dips twice. Along each pair's straight line the density of all electrons was interpolated, and its least value found. That lies close to the bond critical point of an unbent bond. It is low where closed shells touch, and higher where electrons are shared. Its place divides the distance into two radii.

| Pair | Distance (Å) | In the cell | Least density (e/Å³) | First radius (Å) | Second radius (Å) |
| --- | --- | --- | --- | --- | --- |
| V1–O1 | 1.663 | 2 | 1.520 | 0.85 | 0.81 |
| V4–O2 | 1.676 | 2 | 1.503 | 0.85 | 0.82 |
| V2–O11 | 1.692 | 2 | 1.434 | 0.86 | 0.83 |
| V3–O15 | 1.709 | 2 | 1.363 | 0.87 | 0.84 |
| V3–O12 | 1.717 | 2 | 1.337 | 0.88 | 0.84 |
| V3–O10 | 1.724 | 2 | 1.310 | 0.88 | 0.84 |
| V3–O5 | 1.726 | 2 | 1.316 | 0.88 | 0.85 |
| V2–O3 | 1.727 | 2 | 1.299 | 0.88 | 0.85 |
| V4–O4 | 1.727 | 2 | 1.296 | 0.88 | 0.85 |
| V4–O13 | 1.728 | 2 | 1.294 | 0.88 | 0.85 |
| V2–O8 | 1.733 | 2 | 1.289 | 0.88 | 0.85 |
| V1–O9 | 1.737 | 2 | 1.263 | 0.89 | 0.85 |
| V4–O7 | 1.744 | 2 | 1.242 | 0.89 | 0.85 |
| V1–O16 | 1.745 | 2 | 1.218 | 0.89 | 0.86 |
| V1–O14 | 1.756 | 2 | 1.193 | 0.90 | 0.86 |
| V2–O6 | 1.760 | 2 | 1.182 | 0.90 | 0.86 |
| Cu3–O1 | 1.845 | 2 | 0.754 | 0.90 | 0.94 |
| Cu3–O7 | 1.890 | 2 | 0.689 | 0.91 | 0.98 |
| Cu4–O16 | 1.890 | 2 | 0.703 | 0.93 | 0.96 |
| Cu2–O6 | 1.898 | 2 | 0.680 | 0.93 | 0.97 |
| Cu4–O2 | 1.900 | 2 | 0.670 | 0.93 | 0.97 |
| Cu2–O5 | 1.921 | 2 | 0.634 | 0.94 | 0.98 |
| Cu1–O6 | 1.956 | 2 | 0.568 | 0.94 | 1.02 |
| Cu1–O14 | 1.968 | 2 | 0.557 | 0.94 | 1.02 |
| Cu1–O15 | 2.015 | 2 | 0.512 | 0.99 | 1.03 |
| Cu3–O8 | 2.016 | 2 | 0.511 | 0.99 | 1.03 |
| Cu1–O8 | 2.024 | 2 | 0.508 | 0.99 | 1.03 |
| Cu3–O16 | 2.047 | 2 | 0.469 | 0.98 | 1.06 |
| Cu1–O5 | 2.121 | 2 | 0.405 | 1.04 | 1.08 |
| Y2–O13 | 2.293 | 2 | 0.389 | 1.19 | 1.10 |
| Y2–O15 | 2.298 | 2 | 0.381 | 1.19 | 1.10 |
| Y1–O7 | 2.318 | 2 | 0.363 | 1.21 | 1.11 |
| Y1–O12 | 2.324 | 2 | 0.361 | 1.21 | 1.12 |
| Y1–O12 | 2.328 | 2 | 0.354 | 1.21 | 1.12 |
| Y2–O4 | 2.332 | 2 | 0.355 | 1.21 | 1.12 |
| Y2–O13 | 2.339 | 2 | 0.347 | 1.22 | 1.12 |
| Y2–O9 | 2.346 | 2 | 0.345 | 1.22 | 1.13 |
| Y1–O3 | 2.348 | 2 | 0.342 | 1.22 | 1.13 |
| Y1–O11 | 2.361 | 2 | 0.331 | 1.23 | 1.13 |
| Y1–O4 | 2.364 | 2 | 0.325 | 1.23 | 1.13 |
| Y2–O14 | 2.380 | 2 | 0.322 | 1.24 | 1.14 |
| Y1–O10 | 2.391 | 2 | 0.308 | 1.24 | 1.15 |
| Y1–O3 | 2.397 | 2 | 0.301 | 1.25 | 1.15 |
| Y2–O10 | 2.403 | 2 | 0.294 | 1.25 | 1.15 |
| Y2–O9 | 2.407 | 2 | 0.296 | 1.25 | 1.16 |

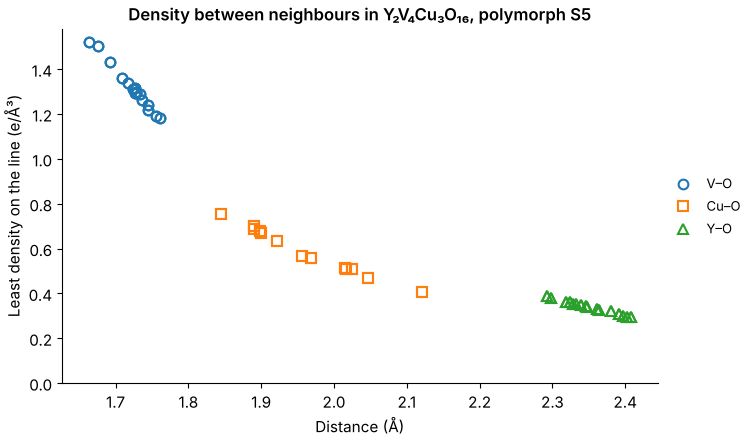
The least electron density on the straight line between each pair of neighbours, against their distance.

This is the density in e/Å³ along the densest contact of each pair of elements, against the share of the way from the first atom to the second.

| Share | V–O, 1.66 Å | Cu–O, 1.84 Å | Y–O, 2.29 Å |
| --- | --- | --- | --- |
| 0.15 | 22.7 | 37.8 | 23.9 |
| 0.20 | 12.8 | 20.7 | 6.79 |
| 0.25 | 9.59 | 9.55 | 3.9 |
| 0.30 | 6.37 | 4.26 | 2.48 |
| 0.35 | 3.96 | 2.02 | 1.47 |
| 0.40 | 2.52 | 1.13 | 0.844 |
| 0.45 | 1.79 | 0.805 | 0.521 |
| 0.50 | 1.53 | 0.761 | 0.398 |
| 0.55 | 1.6 | 0.893 | 0.41 |
| 0.60 | 1.92 | 1.2 | 0.539 |
| 0.65 | 2.49 | 1.7 | 0.818 |
| 0.70 | 3.35 | 2.47 | 1.34 |
| 0.75 | 4.51 | 3.59 | 2.22 |
| 0.80 | 5.92 | 5.08 | 3.65 |
| 0.85 | 8.05 | 6.97 | 5.68 |

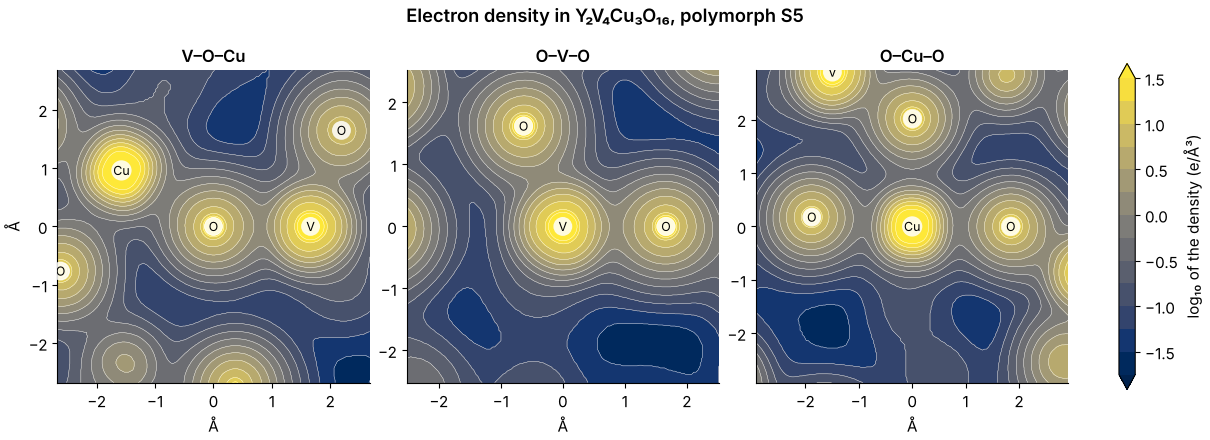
The density of all electrons in planes through V–O–Cu, O–V–O and O–Cu–O, with contours a quarter of a decade apart. Atoms within 0.35 Å of a plane are labelled.

The electron localisation function, ELF, is near 1 where electrons pair, 0.5 in a uniform gas, and near 0 between closed shells. It was found from the smooth valence orbitals, as the mean of the two spins', on a grid of 32×60×72 points, so it is only qualitative near a nucleus, and means nothing inside the cores. These are its values along the same lines.

| Share | V–O | Cu–O | Y–O |
| --- | --- | --- | --- |
| 0.25 | 0.72 | 0.45 | 0.72 |
| 0.30 | 0.71 | 0.31 | 0.70 |
| 0.35 | 0.60 | 0.18 | 0.62 |
| 0.40 | 0.44 | 0.11 | 0.45 |
| 0.45 | 0.30 | 0.10 | 0.24 |
| 0.50 | 0.30 | 0.21 | 0.14 |
| 0.55 | 0.45 | 0.46 | 0.20 |
| 0.60 | 0.65 | 0.72 | 0.46 |
| 0.65 | 0.77 | 0.84 | 0.73 |
| 0.70 | 0.79 | 0.84 | 0.84 |
| 0.75 | 0.75 | 0.81 | 0.85 |

| Pair | Mean ELF where the density is least |
| --- | --- |
| V–O | 0.32 |
| Cu–O | 0.15 |
| Y–O | 0.12 |

Its maxima above 0.6 that lie over 0.45 Å from every nucleus mark bonding pairs, lone pairs, or the closed outer shell of an anion or a cation. One this close to a heavy atom can lie inside its core. In a void with almost no density the function is unreliable. Those over 0.5 Å beyond the nearest atom's covalent radius aren't listed. This is the highest beside each site.

| Nearest site | ELF | Fractional position | Distance (Å) | Next nearest | Its distance (Å) |
| --- | --- | --- | --- | --- | --- |
| O2 | 0.87 | 0.156 0.633 0.903 | 0.59 | V4 | 2.03 |
| O7 | 0.86 | 0.594 0.833 0.722 | 0.57 | Y1 | 1.75 |
| O15 | 0.86 | 0.125 0.833 0.222 | 0.60 | Y2 | 1.70 |
| O14 | 0.86 | 0.469 0.767 0.139 | 0.61 | Y2 | 1.80 |
| O1 | 0.86 | 0.906 0.400 0.806 | 0.59 | V1 | 1.92 |
| O16 | 0.86 | 0.156 0.417 0.014 | 0.60 | V1 | 1.73 |
| O9 | 0.86 | 0.969 0.133 0.944 | 0.61 | Y2 | 1.75 |
| O5 | 0.86 | 0.344 0.350 0.556 | 0.64 | Cu1 | 2.03 |
| O10 | 0.86 | 0.469 0.933 0.236 | 0.61 | Y2 | 1.79 |
| O11 | 0.86 | 0.969 0.767 0.653 | 0.57 | Y1 | 1.80 |
| O6 | 0.86 | 0.344 0.583 0.500 | 0.58 | V2 | 1.67 |
| O12 | 0.86 | 0.125 0.083 0.514 | 0.62 | Y1 | 1.71 |
| O8 | 0.85 | 0.656 0.567 0.639 | 0.57 | V2 | 1.91 |
| O3 | 0.85 | 0.406 0.900 0.486 | 0.58 | Y1 | 1.82 |
| O13 | 0.85 | 0.375 0.900 0.986 | 0.59 | Y2 | 1.72 |
| O4 | 0.85 | 0.062 0.083 0.250 | 0.58 | Y1 | 1.80 |
| V4 | 0.83 | 0.312 0.867 0.833 | 0.49 | O13 | 1.58 |
| V3 | 0.83 | 0.750 0.833 0.375 | 0.50 | O10 | 1.58 |
| V2 | 0.83 | 0.688 0.350 0.403 | 0.47 | O8 | 1.58 |
| V1 | 0.83 | 0.750 0.733 0.056 | 0.52 | O9 | 1.62 |
| Y2 | 0.74 | 0.844 0.033 0.903 | 0.60 | O9 | 2.00 |
| Y1 | 0.74 | 0.875 0.917 0.611 | 0.59 | O11 | 1.95 |

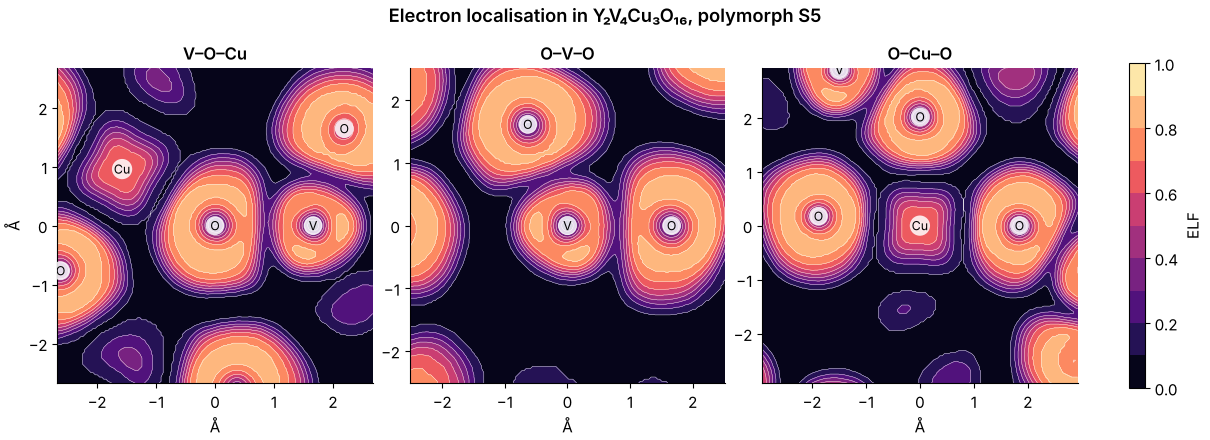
The electron localisation function of the valence electrons in planes through V–O–Cu, O–V–O and O–Cu–O. Atoms within 0.35 Å of a plane are labelled, and values inside their cores mean nothing. Any specks or ragged edges where the density is low are numerical noise.

VASP averages an electron's electrostatic energy in the smooth density over a small sphere round each nucleus. Between atoms of one element, a lower energy tends to bind the core electrons more tightly. It isn't a core level, which also feels exchange and correlation, and the true shape of the atom's own shells inside its sphere. So calculated core levels can split by more or less. These are VASP's values in eV, with the atoms in order of atomic number.

```
 average (electrostatic) potential at core
       1-119.5982       2-119.4952       3-119.3823       4-119.3179       5-119.6391
       6-119.7591       7-119.6059       8-119.5627       9-119.1770      10-119.4238
      11-119.4224      12-119.5982      13-119.4339      14-119.3250      15-119.3991
      16-119.5376      17-119.7591      18-119.6391      19-119.1770      20-119.4240
      21-119.4951      22-119.5726      23-119.5376      24-119.3991      25-119.3823
      26-119.3178      27-119.5726      28-119.5627      29-119.3249      30-119.4339
      31-119.4224      32-119.6058      33-103.3657      34-103.4590      35-103.4666
      36-103.3697      37-103.4590      38-103.3657      39-103.3696      40-103.4666
      41 -98.4201      42 -98.3603      43 -98.4225      44 -98.4225      45 -98.4020
      46 -98.4201      47 -38.9741      48 -38.8049      49 -38.8050      50 -38.9741
```

| Site | Energy at the core (eV) | Below the element's mean (eV) | Madelung potential of the Bader charges (V) | Of the nominal charges (V) |
| --- | --- | --- | --- | --- |
| Y1 | -38.974 | +0.08 | -21.73 | -31.44 |
| Y2 | -38.805 | -0.08 | -21.76 | -31.47 |
| V1 | -103.366 | -0.05 | -26.43 | -54.66 |
| V2 | -103.459 | +0.04 | -26.19 | -53.86 |
| V3 | -103.467 | +0.05 | -25.95 | -53.05 |
| V4 | -103.370 | -0.05 | -26.17 | -53.46 |
| Cu1 | -98.420 | +0.01 | -16.94 | -27.61 |
| Cu2 | -98.360 | -0.05 | -16.37 | -26.86 |
| Cu3 | -98.422 | +0.01 | -16.68 | -28.34 |
| Cu4 | -98.402 | -0.01 | -15.10 | -26.40 |
| O1 | -119.598 | +0.12 | +11.68 | +24.04 |
| O2 | -119.495 | +0.02 | +11.96 | +25.84 |
| O3 | -119.382 | -0.10 | +14.87 | +26.76 |
| O4 | -119.318 | -0.16 | +15.09 | +26.93 |
| O5 | -119.639 | +0.16 | +13.20 | +26.60 |
| O6 | -119.759 | +0.28 | +13.51 | +26.33 |
| O7 | -119.606 | +0.13 | +14.73 | +27.10 |
| O8 | -119.563 | +0.08 | +12.85 | +24.53 |
| O9 | -119.177 | -0.30 | +14.70 | +26.23 |
| O10 | -119.424 | -0.05 | +15.06 | +27.23 |
| O11 | -119.422 | -0.06 | +13.26 | +25.75 |
| O12 | -119.434 | -0.04 | +15.28 | +27.33 |
| O13 | -119.325 | -0.15 | +15.39 | +27.38 |
| O14 | -119.399 | -0.08 | +14.16 | +25.62 |
| O15 | -119.538 | +0.06 | +14.01 | +26.34 |
| O16 | -119.573 | +0.09 | +13.16 | +25.72 |

The Madelung potentials are Ewald sums over point charges at the other nuclei. A higher one binds electrons more tightly, but it leaves out the atom's own charge and the shapes of its neighbours, so it need not follow small shifts. Their energy, E = ½ Σ qV, is -12.93 eV per atom with the Bader charges and -45.37 with the nominal ones.

## Thermal expansion and heat capacity of polymorph S5

The phonons here are calculated in the learned interatomic potential that was used for the structure search.

A harmonic crystal doesn't expand. A real one does because its frequencies change with strain, so that straining it can lower the phonons' free energy at the cost of some elastic energy. Two routes are taken. The first expands to first order about the static structure, which gives every direction. The second finds the least of the free energy over several volumes, which also gives the bulk modulus against temperature, but it keeps the static shape of the cell at each volume. Neither includes the change of frequency that the phonons' own amplitudes bring.

### Polymorph S5

The structure (P-1, 50 atoms) was taken from DFT and relaxed again in the learned potential, since phonons need a structure at rest in the forces that are used. Its volume went from 11.551 to 11.629 Å³ per atom, a change of 0.7%, and the furthest that an atom moved within the cell was 0.060 Å. The conventional cell is then a = 5.129, b = 9.875 and c = 12.035 Å, with α = 75.6°, β = 89.2° and γ = 80.2°.

The force constants come from moving each of the 50 atoms of the primitive cell by ±0.02 Å along three axes, in a supercell of 3500 atoms whose shortest repeat is 35.8 Å. On a mesh of 12×6×4 wave vectors, which avoids Γ, the frequencies reach 29.20 THz and average 11.59 THz. The lowest is 0.45 THz, so none is imaginary.

The mesh's modes are spread as follows, per atom of the crystal. Each mode is divided among the elements by their shares of its kinetic energy.

| Frequency (THz) | All | O | V | Cu | Y |
| --- | --- | --- | --- | --- | --- |
| 0.00 to 0.97 | 0.0024 | 0.0007 | 0.0006 | 0.0006 | 0.0005 |
| 0.97 to 1.95 | 0.0262 | 0.0072 | 0.0053 | 0.0089 | 0.0048 |
| 1.95 to 2.92 | 0.1242 | 0.0262 | 0.0167 | 0.0673 | 0.0140 |
| 2.92 to 3.89 | 0.1796 | 0.0551 | 0.0286 | 0.0604 | 0.0355 |
| 3.89 to 4.87 | 0.2413 | 0.0823 | 0.0410 | 0.0638 | 0.0542 |
| 4.87 to 5.84 | 0.2208 | 0.0947 | 0.0434 | 0.0360 | 0.0467 |
| 5.84 to 6.82 | 0.2313 | 0.1207 | 0.0446 | 0.0284 | 0.0375 |
| 6.82 to 7.79 | 0.2019 | 0.1175 | 0.0381 | 0.0234 | 0.0229 |
| 7.79 to 8.76 | 0.1575 | 0.1038 | 0.0318 | 0.0130 | 0.0088 |
| 8.76 to 9.74 | 0.1599 | 0.1143 | 0.0252 | 0.0154 | 0.0049 |
| 9.74 to 10.71 | 0.1378 | 0.1063 | 0.0168 | 0.0112 | 0.0035 |
| 10.71 to 11.68 | 0.1369 | 0.1207 | 0.0097 | 0.0046 | 0.0020 |
| 11.68 to 12.66 | 0.1499 | 0.1371 | 0.0078 | 0.0036 | 0.0014 |
| 12.66 to 13.63 | 0.1454 | 0.1323 | 0.0086 | 0.0032 | 0.0013 |
| 13.63 to 14.60 | 0.1079 | 0.0944 | 0.0075 | 0.0053 | 0.0007 |
| 14.60 to 15.58 | 0.0371 | 0.0321 | 0.0020 | 0.0029 | 0.0001 |
| 15.58 to 16.55 | 0.0735 | 0.0636 | 0.0017 | 0.0081 | 0.0001 |
| 16.55 to 17.52 | 0.0265 | 0.0236 | 0.0003 | 0.0027 | 0.0000 |
| 20.45 to 21.42 | 0.0424 | 0.0293 | 0.0129 | 0.0001 | 0.0000 |
| 21.42 to 22.39 | 0.1071 | 0.0727 | 0.0341 | 0.0001 | 0.0001 |
| 22.39 to 23.37 | 0.1194 | 0.0835 | 0.0356 | 0.0002 | 0.0002 |
| 23.37 to 24.34 | 0.0888 | 0.0690 | 0.0194 | 0.0002 | 0.0001 |
| 24.34 to 25.31 | 0.0849 | 0.0724 | 0.0120 | 0.0002 | 0.0002 |
| 25.31 to 26.29 | 0.0872 | 0.0746 | 0.0122 | 0.0002 | 0.0002 |
| 26.29 to 27.26 | 0.0568 | 0.0437 | 0.0129 | 0.0001 | 0.0001 |
| 27.26 to 28.23 | 0.0135 | 0.0100 | 0.0034 | 0.0000 | 0.0000 |
| 28.23 to 29.21 | 0.0400 | 0.0320 | 0.0078 | 0.0002 | 0.0000 |

#### Heat capacity and entropy

With x = hν/kT, a mode adds k·x²eˣ/(eˣ − 1)² to the heat capacity, k[x/(eˣ − 1) − ln(1 − e⁻ˣ)] to the entropy, and hν/2 + kT ln(1 − e⁻ˣ) to the free energy. These are averaged over the mesh, and given per atom. The mean square frequency is 190.36 THz², which corresponds to a Debye temperature of (h/k)·√(5⟨ν²⟩/3) = 855 K.

| T (K) | Free energy (meV) | Energy (meV) | Entropy (k) | Cv (k) | Cv (J/(g K)) |
| --- | --- | --- | --- | --- | --- |
| 0 | 71.91 | 71.91 | 0.0000 | 0.0000 | 0.0000 |
| 30 | 71.89 | 71.97 | 0.0310 | 0.0967 | 0.0243 |
| 40 | 71.85 | 72.10 | 0.0721 | 0.1984 | 0.0498 |
| 50 | 71.76 | 72.32 | 0.1291 | 0.3190 | 0.0801 |
| 75 | 71.29 | 73.36 | 0.3194 | 0.6415 | 0.1610 |
| 100 | 70.36 | 75.07 | 0.5460 | 0.9422 | 0.2365 |
| 125 | 68.93 | 77.38 | 0.7849 | 1.2022 | 0.3017 |
| 150 | 66.98 | 80.22 | 1.0241 | 1.4226 | 0.3570 |
| 200 | 61.57 | 87.14 | 1.4836 | 1.7701 | 0.4443 |
| 250 | 54.25 | 95.34 | 1.9076 | 2.0278 | 0.5089 |
| 300 | 45.18 | 104.52 | 2.2953 | 2.2218 | 0.5576 |
| 350 | 34.52 | 114.42 | 2.6493 | 2.3689 | 0.5945 |
| 400 | 22.39 | 124.88 | 2.9733 | 2.4815 | 0.6228 |
| 450 | 8.93 | 135.77 | 3.2709 | 2.5685 | 0.6446 |
| 500 | −5.76 | 146.99 | 3.5451 | 2.6366 | 0.6617 |
| 600 | −38.47 | 170.16 | 4.0351 | 2.7338 | 0.6861 |
| 700 | −75.12 | 194.01 | 4.4616 | 2.7977 | 0.7022 |
| 800 | −115.22 | 218.32 | 4.8382 | 2.8416 | 0.7132 |
| 900 | −158.39 | 242.95 | 5.1748 | 2.8728 | 0.7210 |
| 1000 | −204.32 | 267.81 | 5.4788 | 2.8958 | 0.7268 |

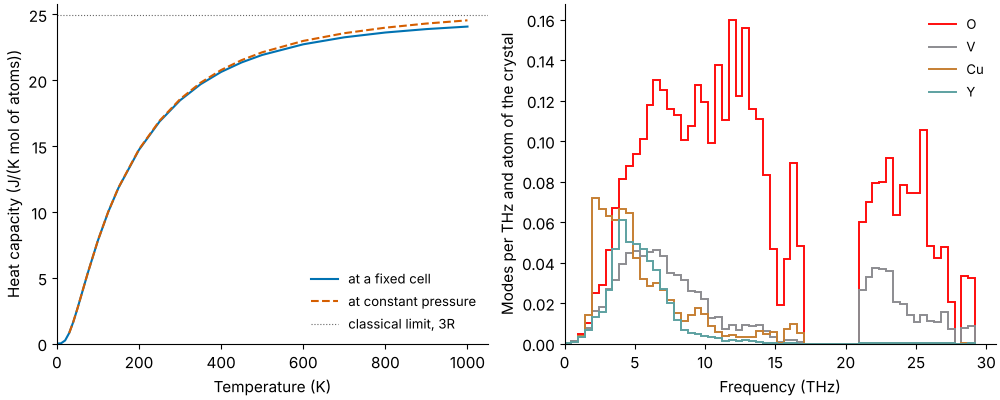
The lattice's heat capacity in S5 (left), and the density of the phonons from which it comes, divided among the elements by their shares of each mode's kinetic energy (right).

#### Stiffness

The cell was strained by ±0.6% in each of the six Voigt directions, with shears as engineering strains, and its atoms were relaxed each time. x, y and z are the Cartesian axes in which the conventional cell's unit vectors are a = (1.000, 0.000, 0.000), b = (0.170, 0.985, 0.000), c = (0.014, 0.251, 0.968). Stresses are in GPa, and positive in tension.

| Strain | xx | yy | zz | yz | xz | xy | Energy (meV/atom) | Largest shift (Å) |
| --- | --- | --- | --- | --- | --- | --- | --- | --- |
| +xx | 1.170 | 0.580 | 0.473 | −0.050 | 0.003 | 0.095 | 0.256 | 0.013 |
| −xx | −1.207 | −0.601 | −0.495 | 0.052 | −0.001 | −0.106 | 0.261 | 0.013 |
| +yy | 0.583 | 1.338 | 0.583 | −0.086 | 0.007 | −0.115 | 0.293 | 0.015 |
| −yy | −0.599 | −1.366 | −0.604 | 0.094 | −0.008 | 0.116 | 0.298 | 0.015 |
| +zz | 0.473 | 0.580 | 1.134 | 0.002 | 0.042 | −0.035 | 0.251 | 0.016 |
| −zz | −0.495 | −0.607 | −1.177 | −0.004 | −0.043 | 0.034 | 0.257 | 0.015 |
| +yz | −0.050 | −0.093 | 0.002 | 0.344 | −0.028 | 0.020 | 0.077 | 0.007 |
| −yz | 0.051 | 0.087 | −0.005 | −0.348 | 0.029 | −0.018 | 0.078 | 0.007 |
| +xz | 0.000 | 0.006 | 0.039 | −0.028 | 0.290 | −0.010 | 0.065 | 0.008 |
| −xz | −0.004 | −0.009 | −0.046 | 0.029 | −0.292 | 0.008 | 0.065 | 0.008 |
| +xy | 0.100 | −0.116 | −0.035 | 0.019 | −0.008 | 0.357 | 0.080 | 0.012 |
| −xy | −0.100 | 0.115 | 0.035 | −0.019 | 0.009 | −0.360 | 0.080 | 0.012 |

Each column of the stiffness is the difference between two such stresses over 0.012. So C₁₁ = (1.170 − (−1.207))/0.012 = 198.1 GPa. Making the matrix symmetric and giving it the relaxed structure's symmetry changes no entry by more than 0.1 GPa.

| C (GPa) | xx | yy | zz | yz | xz | xy |
| --- | --- | --- | --- | --- | --- | --- |
| xx | 198.1 | 98.4 | 80.7 | −8.4 | 0.4 | 16.7 |
| yy | 98.4 | 225.4 | 99.0 | −15.0 | 1.2 | −19.3 |
| zz | 80.7 | 99.0 | 192.6 | 0.5 | 7.1 | −5.8 |
| yz | −8.4 | −15.0 | 0.5 | 57.7 | −4.7 | 3.2 |
| xz | 0.4 | 1.2 | 7.1 | −4.7 | 48.5 | −1.4 |
| xy | 16.7 | −19.3 | −5.8 | 3.2 | −1.4 | 59.8 |

Its least eigenvalue is 45.3 GPa, so it resists every strain. Its inverse is the compliance S, and one over the sum of S's upper left nine entries is the static bulk modulus under even pressure, 127.8 GPa.

#### Grüneisen parameters

The force constants were calculated again in each of the twelve strained cells. A mode with eigenvector e and angular frequency ω then has γᵢ = −⟨e|∂D/∂εᵢ|e⟩/(2ω²) = −∂ln ω/∂εᵢ, where D is the dynamical matrix, and its volume parameter is the mean of γ along x, y and z. The optical modes at Γ are these. Modes within 0.005 THz share their mean. No separate long-range electric term is added to the phonons, so the splitting of longitudinal from transverse optical modes is missing at Γ and rough near it.

| Mode | THz | Mostly | γ xx | γ yy | γ zz | γ volume |
| --- | --- | --- | --- | --- | --- | --- |
| 4 | 2.03 | Cu 72% | 0.49 | −2.69 | −0.30 | −0.83 |
| 5 | 2.12 | O 33% | 0.74 | 0.53 | 2.26 | 1.18 |
| 6 | 2.16 | Cu 72% | 0.27 | −2.59 | −0.33 | −0.88 |
| 7 | 2.39 | Cu 70% | 3.51 | 2.25 | 3.03 | 2.93 |
| 8 | 2.59 | Cu 76% | 4.01 | 1.35 | 3.14 | 2.83 |
| 9 | 2.92 | Cu 38% | −0.86 | −0.09 | 0.07 | −0.29 |
| 10 | 2.94 | O 27% | −1.04 | 0.41 | 0.21 | −0.14 |
| 11 | 3.21 | O 43% | 0.55 | 0.20 | −0.07 | 0.23 |
| 12 | 3.25 | Cu 42% | −0.59 | −0.58 | −0.22 | −0.46 |
| 13 | 3.37 | O 46% | −0.04 | −0.07 | −0.51 | −0.21 |
| 14 | 3.42 | Cu 36% | −0.03 | −0.41 | −0.11 | −0.18 |
| 15 | 3.43 | O 45% | −0.03 | −0.41 | −0.11 | −0.18 |
| 16 | 3.59 | Cu 56% | −1.03 | −0.41 | −0.19 | −0.54 |
| 17 | 3.60 | O 44% | 0.24 | 0.74 | 1.00 | 0.66 |
| 18 | 3.64 | Cu 37% | 0.78 | 0.40 | 1.06 | 0.75 |
| 19 | 3.98 | Cu 45% | 0.90 | −0.03 | 0.68 | 0.52 |
| 20 | 4.03 | O 35% | 1.03 | −0.35 | 0.46 | 0.38 |
| 21 | 4.17 | O 31% | 0.73 | 0.21 | 1.18 | 0.70 |
| 22 | 4.29 | Cu 38% | 1.04 | −0.31 | 0.19 | 0.31 |
| 23 | 4.29 | Y 61% | 1.07 | 1.03 | 1.21 | 1.11 |
| 24 | 4.36 | O 41% | 0.57 | 0.74 | 0.44 | 0.58 |
| 25 | 4.49 | O 44% | 0.42 | 0.49 | 0.00 | 0.31 |
| 26 | 4.52 | O 65% | 0.33 | 0.95 | −0.07 | 0.40 |
| 27 | 4.60 | Cu 37% | 1.15 | 1.10 | 0.06 | 0.77 |
| 28 | 4.74 | O 43% | 0.53 | 1.29 | 1.10 | 0.97 |
| 29 | 4.78 | O 32% | 0.43 | 1.60 | 2.61 | 1.55 |
| 30 | 4.93 | O 35% | 0.48 | 0.38 | 1.88 | 0.91 |
| 31 | 4.96 | O 42% | 0.86 | −0.15 | 0.86 | 0.53 |
| 32 | 5.04 | O 40% | 0.90 | 0.59 | 0.82 | 0.77 |
| 33 | 5.09 | O 49% | 1.83 | 0.72 | 2.38 | 1.64 |
| 34 | 5.13 | Y 44% | 0.83 | 1.15 | 1.44 | 1.14 |
| 35 | 5.38 | Y 52% | 1.62 | 1.92 | 1.72 | 1.75 |
| 36 | 5.44 | O 43% | 1.49 | 0.90 | 2.04 | 1.48 |
| 37 | 5.59 | O 43% | 0.72 | 1.09 | 1.76 | 1.19 |
| 38 | 5.62 | O 52% | 0.28 | 0.37 | 0.99 | 0.54 |
| 39 | 5.73 | O 41% | 1.46 | 0.30 | 1.57 | 1.11 |
| 40 | 5.87 | O 46% | −0.25 | −0.15 | 1.09 | 0.23 |
| 41 | 5.91 | O 54% | 0.96 | 1.80 | 0.58 | 1.11 |
| 42 | 6.07 | Cu 31% | 0.50 | 1.28 | 2.30 | 1.36 |
| 43 | 6.25 | O 61% | 0.67 | 0.35 | 0.98 | 0.66 |
| 44 | 6.26 | Y 46% | 1.41 | 1.67 | 1.82 | 1.63 |
| 45 | 6.42 | O 48% | 0.01 | 1.32 | 0.96 | 0.76 |
| 46 | 6.45 | O 56% | 0.65 | 1.25 | 1.29 | 1.06 |
| 47 | 6.46 | O 58% | 0.53 | 0.55 | 1.03 | 0.70 |
| 48 | 6.47 | O 50% | 1.16 | 1.44 | 1.09 | 1.23 |
| 49 | 6.56 | O 44% | 1.97 | 1.50 | 1.75 | 1.74 |
| 50 | 6.59 | O 44% | 0.95 | 1.76 | 1.23 | 1.31 |
| 51 | 6.63 | O 61% | 0.86 | 1.05 | 0.64 | 0.85 |
| 52 | 6.73 | O 68% | 0.77 | 1.17 | 0.64 | 0.86 |
| 53 | 6.83 | O 41% | 0.68 | 0.89 | 1.01 | 0.86 |
| 54 | 6.95 | O 64% | 1.51 | 0.91 | 0.34 | 0.92 |
| 55 | 6.96 | O 50% | 0.72 | 1.22 | 1.28 | 1.07 |
| 56 | 7.19 | O 45% | 0.81 | 1.49 | 1.97 | 1.42 |
| 57 | 7.25 | O 75% | 0.59 | 0.59 | −0.22 | 0.32 |
| 58 | 7.32 | O 41% | 0.72 | 1.03 | 1.81 | 1.19 |
| 59 | 7.50 | O 51% | 0.46 | 0.85 | 0.85 | 0.72 |
| 60 | 7.56 | O 63% | 0.61 | 1.06 | 0.92 | 0.86 |
| 61 | 7.71 | O 54% | 0.36 | 0.71 | 0.99 | 0.69 |
| 62 | 7.83 | O 61% | 0.82 | 0.89 | 1.05 | 0.92 |
| 63 | 7.91 | O 75% | 0.13 | 0.54 | −0.16 | 0.17 |
| 64 | 7.94 | O 72% | 0.18 | 0.63 | 0.87 | 0.56 |
| 65 | 8.22 | O 71% | 0.13 | 0.29 | 0.13 | 0.19 |
| 66 | 8.25 | O 51% | 0.24 | 0.93 | 0.57 | 0.58 |
| 67 | 8.34 | O 80% | 0.92 | 1.05 | 0.46 | 0.81 |
| 68 | 8.47 | O 67% | 0.82 | 0.49 | 0.38 | 0.57 |
| 69 | 8.63 | O 73% | 0.70 | 0.37 | 0.69 | 0.59 |
| 70 | 8.68 | O 80% | 0.51 | 0.33 | −0.17 | 0.22 |
| 71 | 8.91 | O 72% | 0.61 | 0.25 | −0.02 | 0.28 |
| 72 | 9.07 | O 64% | 0.59 | 0.71 | 0.81 | 0.70 |
| 73 | 9.20 | O 57% | 1.12 | 1.36 | 1.07 | 1.19 |
| 74 | 9.21 | O 85% | 0.49 | 0.36 | 0.41 | 0.42 |
| 75 | 9.32 | O 75% | 0.36 | 0.61 | 0.53 | 0.50 |
| 76 | 9.45 | O 58% | 1.01 | 0.77 | 1.29 | 1.02 |
| 77 | 9.58 | O 69% | 0.91 | 1.22 | 1.04 | 1.06 |
| 78 | 9.61 | O 67% | 0.46 | 0.57 | 0.43 | 0.48 |
| 79 | 9.92 | O 72% | 0.88 | 1.17 | 0.71 | 0.92 |
| 80 | 10.01 | O 78% | 1.02 | 1.05 | 0.62 | 0.90 |
| 81 | 10.05 | O 78% | 0.70 | 0.77 | 0.63 | 0.70 |
| 82 | 10.46 | O 87% | 0.42 | 0.48 | 0.34 | 0.41 |
| 83 | 10.59 | O 85% | 0.70 | 0.74 | 0.76 | 0.73 |
| 84 | 10.64 | O 91% | 0.76 | 0.42 | 0.39 | 0.52 |
| 85 | 10.67 | O 85% | 1.16 | 1.31 | 1.10 | 1.19 |
| 86 | 10.99 | O 90% | 0.74 | 1.07 | 0.91 | 0.91 |
| 87 | 11.05 | O 81% | 0.55 | 0.58 | 0.70 | 0.61 |
| 88 | 11.07 | O 87% | 0.67 | 0.94 | 0.79 | 0.80 |
| 89 | 11.15 | O 90% | 0.71 | 0.89 | 0.44 | 0.68 |
| 90 | 11.45 | O 86% | 1.03 | 1.26 | 1.19 | 1.16 |
| 91 | 11.51 | O 90% | 0.85 | 0.62 | 0.87 | 0.78 |
| 92 | 11.67 | O 93% | 1.17 | 1.16 | 1.60 | 1.31 |
| 93 | 11.82 | O 91% | 0.83 | 1.09 | 1.52 | 1.15 |
| 94 | 11.93 | O 87% | 0.77 | 0.72 | 0.93 | 0.81 |
| 95 | 12.07 | O 94% | 0.79 | 1.14 | 0.87 | 0.94 |
| 96 | 12.30 | O 93% | 0.81 | 1.04 | 1.07 | 0.97 |
| 97 | 12.33 | O 93% | 0.92 | 0.94 | 1.12 | 0.99 |
| 98 | 12.47 | O 96% | 1.04 | 1.25 | 1.26 | 1.18 |
| 99 | 12.53 | O 90% | 1.07 | 1.11 | 1.35 | 1.18 |
| 100 | 12.64 | O 84% | 0.63 | 1.08 | 0.84 | 0.85 |
| 101 | 12.89 | O 87% | 0.90 | 1.00 | 1.10 | 1.00 |
| 102 | 12.90 | O 89% | 0.90 | 1.00 | 1.10 | 1.00 |
| 103 | 13.05 | O 96% | 1.26 | 0.89 | 1.46 | 1.20 |
| 104 | 13.30 | O 87% | 0.61 | 1.10 | 1.05 | 0.92 |
| 105 | 13.35 | O 91% | 0.92 | 0.97 | 1.42 | 1.11 |
| 106 | 13.60 | O 90% | 0.80 | 1.58 | 0.93 | 1.10 |
| 107 | 13.87 | O 86% | 1.23 | 1.61 | 1.38 | 1.40 |
| 108 | 13.95 | O 83% | 0.65 | 1.33 | 0.90 | 0.96 |
| 109 | 14.05 | O 90% | 0.62 | 1.34 | 1.36 | 1.10 |
| 110 | 14.21 | O 86% | 1.20 | 1.43 | 1.30 | 1.31 |
| 111 | 14.61 | O 92% | 0.90 | 1.37 | 1.44 | 1.24 |
| 112 | 14.74 | O 82% | 1.45 | 1.89 | 1.42 | 1.59 |
| 113 | 15.43 | O 94% | 1.72 | 0.98 | 0.90 | 1.20 |
| 114 | 16.11 | O 81% | 1.92 | 1.08 | 0.83 | 1.27 |
| 115 | 16.31 | O 88% | 0.60 | 1.71 | 0.09 | 0.80 |
| 116 | 16.39 | O 89% | 0.51 | 1.72 | 0.13 | 0.79 |
| 117 | 16.59 | O 96% | 1.61 | 0.89 | 1.26 | 1.25 |
| 118 | 16.97 | O 88% | 2.02 | 0.93 | 1.48 | 1.48 |
| 119 | 21.14 | O 70% | 0.95 | 1.01 | 0.75 | 0.90 |
| 120 | 21.18 | O 69% | 1.01 | 1.12 | 0.89 | 1.01 |
| 121 | 21.36 | O 73% | 0.92 | 0.99 | 0.71 | 0.87 |
| 122 | 21.58 | O 68% | 0.92 | 1.07 | 0.78 | 0.92 |
| 123 | 21.87 | O 64% | 0.78 | 0.92 | 0.41 | 0.70 |
| 124 | 21.92 | O 68% | 0.80 | 0.86 | 0.72 | 0.80 |
| 125 | 22.22 | O 68% | 0.72 | 0.96 | 0.75 | 0.81 |
| 126 | 22.25 | O 67% | 0.84 | 0.77 | 0.61 | 0.74 |
| 127 | 22.43 | O 64% | 0.76 | 0.84 | 0.60 | 0.73 |
| 128 | 22.77 | O 67% | 0.87 | 0.98 | 0.53 | 0.79 |
| 129 | 22.79 | O 72% | 0.93 | 0.90 | 0.79 | 0.87 |
| 130 | 23.00 | O 65% | 0.63 | 0.90 | 0.68 | 0.74 |
| 131 | 23.28 | O 67% | 0.92 | 0.91 | 0.55 | 0.79 |
| 132 | 23.41 | O 76% | 0.73 | 0.89 | 0.57 | 0.73 |
| 133 | 23.41 | O 77% | 0.73 | 0.89 | 0.57 | 0.73 |
| 134 | 23.76 | O 75% | 0.61 | 0.69 | 0.65 | 0.65 |
| 135 | 23.89 | O 74% | 0.66 | 0.81 | 0.39 | 0.62 |
| 136 | 24.04 | O 80% | 0.82 | 0.80 | 0.73 | 0.78 |
| 137 | 24.17 | O 83% | 0.72 | 0.89 | 0.44 | 0.69 |
| 138 | 24.49 | O 82% | 0.93 | 0.86 | 0.51 | 0.76 |
| 139 | 24.66 | O 83% | 0.69 | 0.68 | 0.41 | 0.59 |
| 140 | 24.94 | O 89% | 0.31 | 0.40 | 0.20 | 0.30 |
| 141 | 25.35 | O 94% | 0.38 | 0.70 | 0.49 | 0.52 |
| 142 | 25.44 | O 86% | 0.55 | 0.52 | 0.48 | 0.52 |
| 143 | 25.47 | O 94% | 0.93 | 0.64 | 0.67 | 0.75 |
| 144 | 25.60 | O 81% | 0.53 | 0.64 | 0.44 | 0.54 |
| 145 | 25.87 | O 87% | 0.72 | 0.57 | 0.52 | 0.60 |
| 146 | 26.64 | O 81% | 0.15 | 0.62 | 0.45 | 0.41 |
| 147 | 26.97 | O 73% | 0.57 | 0.65 | 0.49 | 0.57 |
| 148 | 27.63 | O 75% | 0.27 | 0.66 | 0.39 | 0.44 |
| 149 | 28.66 | O 78% | 0.43 | 0.94 | 0.43 | 0.60 |
| 150 | 28.67 | O 81% | 0.41 | 1.12 | 0.40 | 0.64 |

Over the whole mesh, with the branches numbered by frequency at each wave vector:

| Branch | Range (THz) | Mean γ | Its standard deviation | Heat capacity at 300 K (k) | Mostly |
| --- | --- | --- | --- | --- | --- |
| 1 | 0.45 to 2.31 | 1.47 | 0.97 | 0.993 | Cu 43% |
| 2 | 0.52 to 2.38 | 1.47 | 1.06 | 0.992 | Cu 46% |
| 3 | 0.88 to 2.53 | 1.32 | 1.13 | 0.990 | Cu 57% |
| 4 | 1.68 to 2.62 | 0.78 | 0.89 | 0.989 | Cu 55% |
| 5 | 1.98 to 2.95 | 0.69 | 1.04 | 0.987 | Cu 51% |
| 6 | 2.17 to 3.03 | 0.88 | 0.90 | 0.986 | Cu 52% |
| 7 | 2.32 to 3.18 | 0.69 | 0.85 | 0.984 | Cu 51% |
| 8 | 2.44 to 3.26 | 0.68 | 0.72 | 0.983 | Cu 45% |
| 9 | 2.53 to 3.39 | 0.59 | 0.57 | 0.981 | Cu 41% |
| 10 | 2.76 to 3.52 | 0.44 | 0.43 | 0.979 | Cu 38% |
| 11 | 2.95 to 3.56 | 0.37 | 0.38 | 0.977 | Cu 35% |
| 12 | 2.98 to 3.65 | 0.30 | 0.37 | 0.976 | Cu 34% |
| 13 | 3.10 to 3.71 | 0.37 | 0.35 | 0.974 | Cu 32% |
| 14 | 3.25 to 3.78 | 0.41 | 0.41 | 0.973 | O 31% |
| 15 | 3.41 to 3.89 | 0.42 | 0.32 | 0.971 | O 33% |
| 16 | 3.53 to 4.00 | 0.41 | 0.34 | 0.970 | O 33% |
| 17 | 3.63 to 4.06 | 0.44 | 0.32 | 0.969 | O 33% |
| 18 | 3.67 to 4.11 | 0.47 | 0.31 | 0.967 | O 33% |
| 19 | 3.82 to 4.20 | 0.60 | 0.32 | 0.966 | O 33% |
| 20 | 3.93 to 4.30 | 0.52 | 0.29 | 0.964 | O 32% |
| 21 | 3.99 to 4.34 | 0.52 | 0.24 | 0.963 | O 34% |
| 22 | 4.12 to 4.40 | 0.55 | 0.23 | 0.962 | O 33% |
| 23 | 4.23 to 4.51 | 0.58 | 0.24 | 0.960 | O 34% |
| 24 | 4.32 to 4.59 | 0.59 | 0.25 | 0.959 | O 36% |
| 25 | 4.34 to 4.67 | 0.62 | 0.24 | 0.957 | O 35% |
| 26 | 4.43 to 4.78 | 0.67 | 0.22 | 0.956 | O 36% |
| 27 | 4.54 to 4.84 | 0.74 | 0.28 | 0.954 | O 35% |
| 28 | 4.62 to 4.96 | 0.74 | 0.24 | 0.953 | O 37% |
| 29 | 4.69 to 5.01 | 0.79 | 0.24 | 0.951 | O 37% |
| 30 | 4.78 to 5.08 | 0.80 | 0.21 | 0.950 | O 39% |
| 31 | 4.87 to 5.15 | 0.77 | 0.20 | 0.948 | O 40% |
| 32 | 4.97 to 5.27 | 0.82 | 0.26 | 0.946 | O 40% |
| 33 | 5.07 to 5.39 | 0.83 | 0.26 | 0.944 | O 43% |
| 34 | 5.12 to 5.43 | 0.88 | 0.27 | 0.943 | O 43% |
| 35 | 5.24 to 5.51 | 0.98 | 0.29 | 0.941 | O 43% |
| 36 | 5.35 to 5.59 | 0.96 | 0.27 | 0.939 | O 44% |
| 37 | 5.42 to 5.68 | 1.13 | 0.31 | 0.937 | O 43% |
| 38 | 5.52 to 5.78 | 1.16 | 0.30 | 0.934 | O 46% |
| 39 | 5.61 to 5.90 | 1.04 | 0.35 | 0.933 | O 48% |
| 40 | 5.67 to 5.95 | 1.03 | 0.28 | 0.931 | O 49% |
| 41 | 5.75 to 6.05 | 1.01 | 0.23 | 0.929 | O 51% |
| 42 | 5.88 to 6.11 | 1.08 | 0.25 | 0.927 | O 50% |
| 43 | 5.96 to 6.22 | 1.03 | 0.25 | 0.925 | O 51% |
| 44 | 6.04 to 6.36 | 1.12 | 0.26 | 0.923 | O 49% |
| 45 | 6.14 to 6.38 | 1.06 | 0.24 | 0.921 | O 51% |
| 46 | 6.22 to 6.45 | 1.01 | 0.24 | 0.919 | O 52% |
| 47 | 6.35 to 6.54 | 0.97 | 0.22 | 0.916 | O 53% |
| 48 | 6.42 to 6.60 | 0.99 | 0.24 | 0.914 | O 54% |
| 49 | 6.49 to 6.68 | 1.02 | 0.24 | 0.912 | O 54% |
| 50 | 6.58 to 6.76 | 1.04 | 0.25 | 0.910 | O 54% |
| 51 | 6.65 to 6.83 | 1.02 | 0.23 | 0.908 | O 53% |
| 52 | 6.71 to 6.93 | 1.04 | 0.20 | 0.906 | O 55% |
| 53 | 6.78 to 7.03 | 0.94 | 0.21 | 0.904 | O 56% |
| 54 | 6.90 to 7.08 | 0.91 | 0.21 | 0.902 | O 58% |
| 55 | 6.99 to 7.21 | 0.97 | 0.20 | 0.899 | O 57% |
| 56 | 7.06 to 7.30 | 0.98 | 0.19 | 0.897 | O 57% |
| 57 | 7.17 to 7.40 | 0.92 | 0.21 | 0.894 | O 56% |
| 58 | 7.26 to 7.46 | 0.86 | 0.21 | 0.892 | O 58% |
| 59 | 7.34 to 7.62 | 0.81 | 0.20 | 0.889 | O 58% |
| 60 | 7.45 to 7.69 | 0.78 | 0.21 | 0.886 | O 60% |
| 61 | 7.53 to 7.80 | 0.71 | 0.17 | 0.883 | O 64% |
| 62 | 7.60 to 7.93 | 0.71 | 0.20 | 0.880 | O 65% |
| 63 | 7.74 to 8.03 | 0.61 | 0.23 | 0.877 | O 65% |
| 64 | 7.87 to 8.14 | 0.56 | 0.27 | 0.873 | O 66% |
| 65 | 7.96 to 8.28 | 0.58 | 0.23 | 0.870 | O 65% |
| 66 | 8.06 to 8.43 | 0.62 | 0.18 | 0.866 | O 66% |
| 67 | 8.20 to 8.55 | 0.62 | 0.21 | 0.863 | O 66% |
| 68 | 8.36 to 8.72 | 0.64 | 0.18 | 0.859 | O 67% |
| 69 | 8.48 to 8.84 | 0.61 | 0.18 | 0.855 | O 68% |
| 70 | 8.63 to 8.95 | 0.64 | 0.24 | 0.850 | O 71% |
| 71 | 8.75 to 9.09 | 0.65 | 0.18 | 0.846 | O 69% |
| 72 | 8.89 to 9.15 | 0.67 | 0.19 | 0.842 | O 70% |
| 73 | 9.06 to 9.38 | 0.63 | 0.18 | 0.838 | O 71% |
| 74 | 9.16 to 9.43 | 0.68 | 0.20 | 0.834 | O 71% |
| 75 | 9.29 to 9.52 | 0.76 | 0.19 | 0.831 | O 74% |
| 76 | 9.41 to 9.63 | 0.76 | 0.18 | 0.828 | O 72% |
| 77 | 9.50 to 9.77 | 0.78 | 0.16 | 0.824 | O 73% |
| 78 | 9.62 to 9.95 | 0.76 | 0.17 | 0.819 | O 74% |
| 79 | 9.74 to 10.10 | 0.77 | 0.12 | 0.815 | O 75% |
| 80 | 9.87 to 10.22 | 0.77 | 0.13 | 0.811 | O 74% |
| 81 | 9.99 to 10.29 | 0.75 | 0.18 | 0.807 | O 75% |
| 82 | 10.12 to 10.45 | 0.82 | 0.17 | 0.802 | O 77% |
| 83 | 10.27 to 10.67 | 0.85 | 0.16 | 0.796 | O 81% |
| 84 | 10.43 to 10.76 | 0.84 | 0.13 | 0.791 | O 82% |
| 85 | 10.51 to 10.94 | 0.73 | 0.14 | 0.786 | O 84% |
| 86 | 10.71 to 11.03 | 0.80 | 0.13 | 0.782 | O 86% |
| 87 | 10.86 to 11.13 | 0.80 | 0.12 | 0.778 | O 88% |
| 88 | 10.90 to 11.21 | 0.76 | 0.10 | 0.775 | O 86% |
| 89 | 11.17 to 11.47 | 0.99 | 0.18 | 0.765 | O 90% |
| 90 | 11.36 to 11.65 | 0.98 | 0.12 | 0.760 | O 90% |
| 91 | 11.52 to 11.74 | 0.96 | 0.11 | 0.755 | O 91% |
| 92 | 11.63 to 11.87 | 0.95 | 0.15 | 0.751 | O 91% |
| 93 | 11.77 to 11.96 | 0.99 | 0.14 | 0.747 | O 91% |
| 94 | 11.85 to 12.06 | 1.01 | 0.12 | 0.744 | O 91% |
| 95 | 11.96 to 12.24 | 1.06 | 0.11 | 0.739 | O 91% |
| 96 | 12.05 to 12.34 | 1.09 | 0.11 | 0.735 | O 92% |
| 97 | 12.23 to 12.60 | 1.03 | 0.10 | 0.728 | O 92% |
| 98 | 12.34 to 12.75 | 1.04 | 0.11 | 0.723 | O 92% |
| 99 | 12.47 to 12.84 | 1.09 | 0.10 | 0.718 | O 92% |
| 100 | 12.59 to 12.94 | 1.10 | 0.11 | 0.714 | O 92% |
| 101 | 12.76 to 13.05 | 1.06 | 0.09 | 0.710 | O 91% |
| 102 | 12.91 to 13.13 | 1.10 | 0.07 | 0.705 | O 91% |
| 103 | 12.99 to 13.26 | 1.11 | 0.08 | 0.701 | O 91% |
| 104 | 13.16 to 13.46 | 1.12 | 0.07 | 0.695 | O 91% |
| 105 | 13.25 to 13.59 | 1.12 | 0.06 | 0.690 | O 90% |
| 106 | 13.46 to 13.76 | 1.10 | 0.07 | 0.684 | O 88% |
| 107 | 13.60 to 13.92 | 1.10 | 0.11 | 0.678 | O 86% |
| 108 | 13.74 to 14.06 | 1.11 | 0.10 | 0.672 | O 87% |
| 109 | 13.87 to 14.19 | 1.13 | 0.09 | 0.667 | O 88% |
| 110 | 14.13 to 14.37 | 1.11 | 0.11 | 0.660 | O 87% |
| 111 | 14.22 to 14.60 | 1.16 | 0.08 | 0.653 | O 89% |
| 112 | 14.49 to 14.79 | 1.42 | 0.17 | 0.643 | O 83% |
| 113 | 14.80 to 15.44 | 1.30 | 0.11 | 0.627 | O 89% |
| 114 | 15.61 to 16.10 | 1.22 | 0.04 | 0.600 | O 82% |
| 115 | 15.68 to 16.36 | 1.13 | 0.22 | 0.592 | O 88% |
| 116 | 16.35 to 16.49 | 0.79 | 0.09 | 0.580 | O 88% |
| 117 | 16.43 to 16.60 | 0.96 | 0.19 | 0.576 | O 90% |
| 118 | 16.74 to 16.98 | 1.47 | 0.04 | 0.564 | O 87% |
| 119 | 21.01 to 21.25 | 0.88 | 0.02 | 0.418 | O 70% |
| 120 | 21.21 to 21.45 | 0.99 | 0.04 | 0.410 | O 69% |
| 121 | 21.34 to 21.62 | 0.94 | 0.05 | 0.406 | O 69% |
| 122 | 21.55 to 21.85 | 0.85 | 0.04 | 0.400 | O 67% |
| 123 | 21.72 to 22.13 | 0.80 | 0.04 | 0.392 | O 68% |
| 124 | 21.82 to 22.30 | 0.80 | 0.04 | 0.388 | O 67% |
| 125 | 22.06 to 22.39 | 0.81 | 0.05 | 0.383 | O 69% |
| 126 | 22.23 to 22.57 | 0.77 | 0.05 | 0.378 | O 68% |
| 127 | 22.41 to 22.77 | 0.76 | 0.03 | 0.372 | O 68% |
| 128 | 22.57 to 22.90 | 0.76 | 0.04 | 0.367 | O 68% |
| 129 | 22.74 to 23.03 | 0.74 | 0.05 | 0.363 | O 69% |
| 130 | 22.94 to 23.19 | 0.73 | 0.04 | 0.358 | O 70% |
| 131 | 23.07 to 23.36 | 0.70 | 0.05 | 0.354 | O 74% |
| 132 | 23.14 to 23.57 | 0.70 | 0.05 | 0.349 | O 73% |
| 133 | 23.38 to 23.78 | 0.69 | 0.04 | 0.343 | O 76% |
| 134 | 23.63 to 24.14 | 0.70 | 0.03 | 0.335 | O 76% |
| 135 | 23.87 to 24.26 | 0.68 | 0.05 | 0.328 | O 80% |
| 136 | 24.09 to 24.52 | 0.69 | 0.05 | 0.323 | O 82% |
| 137 | 24.20 to 24.64 | 0.67 | 0.05 | 0.318 | O 84% |
| 138 | 24.38 to 24.87 | 0.61 | 0.05 | 0.312 | O 83% |
| 139 | 24.63 to 25.22 | 0.58 | 0.08 | 0.304 | O 85% |
| 140 | 24.91 to 25.32 | 0.55 | 0.08 | 0.299 | O 88% |
| 141 | 25.19 to 25.48 | 0.61 | 0.05 | 0.295 | O 91% |
| 142 | 25.31 to 25.68 | 0.57 | 0.06 | 0.292 | O 88% |
| 143 | 25.48 to 25.96 | 0.56 | 0.07 | 0.287 | O 85% |
| 144 | 25.58 to 26.23 | 0.54 | 0.09 | 0.280 | O 81% |
| 145 | 25.89 to 26.46 | 0.51 | 0.06 | 0.273 | O 83% |
| 146 | 26.40 to 26.97 | 0.54 | 0.05 | 0.262 | O 76% |
| 147 | 26.77 to 27.27 | 0.50 | 0.05 | 0.255 | O 75% |
| 148 | 27.04 to 27.67 | 0.46 | 0.05 | 0.247 | O 74% |
| 149 | 28.34 to 28.62 | 0.62 | 0.01 | 0.223 | O 81% |
| 150 | 28.74 to 29.20 | 0.60 | 0.01 | 0.212 | O 79% |

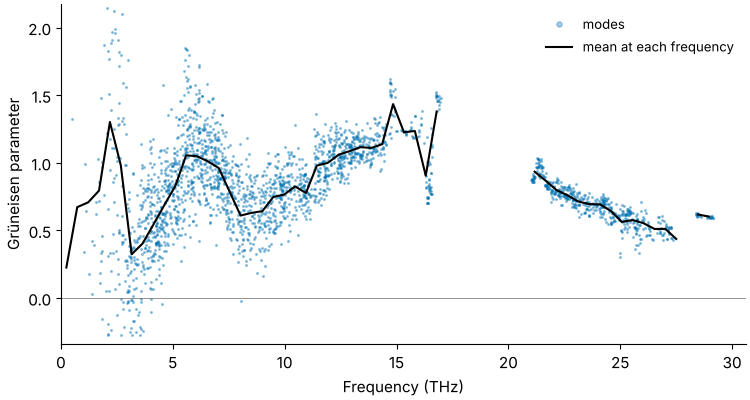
The volume Grüneisen parameters of 2,500 modes of S5 picked at random from the mesh, of which 29 lie outside the plot. A positive one softens as the crystal swells. Modes with a negative one hold 2.1% of the heat capacity at 300 K.

#### Expansion to first order

Warming at a fixed cell builds up a thermal pressure, positive in compression, whose slope with temperature is Σ c·γᵢ/V over the modes, where c is a mode's heat capacity. Letting the cell yield turns that into α = S·Σ c·γ/V. At 300 K, Cv = 2.2218 k per atom and V = 11.629 Å³ per atom, so Cv/V = 2.6378 MPa/K.

| Direction | γ, weighted by heat capacity | Thermal pressure's slope (MPa/K) | α (10⁻⁶/K) |
| --- | --- | --- | --- |
| xx | 0.811 | 2.139 | 7.06 |
| yy | 0.764 | 2.016 | 1.93 |
| zz | 0.922 | 2.433 | 8.29 |
| yz | 0.026 | 0.068 | 3.42 |
| xz | 0.128 | 0.337 | 5.79 |
| xy | −0.114 | −0.299 | −5.60 |

The first three add up to a volume coefficient of 17.3×10⁻⁶/K, and the shears are engineering strains. The tensor's principal values are −0.2, 6.8, 10.7×10⁻⁶/K. Zero-point motion alone swells the static cell by 0.62% in volume. The heat capacity at constant pressure adds T·V·α·C·α, which is 0.0109 k per atom at 300 K.

| T (K) | γ = αBV/Cv | α along a (10⁻⁶/K) | along b | along c | α volume | Volume over the static one (%) | Cp (J/(K mol of atoms)) |
| --- | --- | --- | --- | --- | --- | --- | --- |
| 30 | 0.882 | 0.93 | −0.97 | 0.58 | 0.79 | 0.617 | 0.804 |
| 40 | 0.828 | 1.53 | −1.48 | 1.10 | 1.53 | 0.618 | 1.650 |
| 50 | 0.809 | 2.05 | −1.79 | 1.69 | 2.40 | 0.620 | 2.653 |
| 75 | 0.807 | 3.09 | −1.92 | 3.18 | 4.81 | 0.629 | 5.336 |
| 100 | 0.815 | 3.89 | −1.64 | 4.47 | 7.13 | 0.644 | 7.841 |
| 125 | 0.823 | 4.54 | −1.24 | 5.50 | 9.19 | 0.665 | 10.008 |
| 150 | 0.829 | 5.09 | −0.82 | 6.32 | 10.96 | 0.690 | 11.849 |
| 200 | 0.837 | 5.95 | −0.04 | 7.49 | 13.76 | 0.752 | 14.758 |
| 250 | 0.838 | 6.59 | 0.62 | 8.26 | 15.79 | 0.826 | 16.924 |
| 300 | 0.838 | 7.06 | 1.14 | 8.78 | 17.29 | 0.909 | 18.563 |
| 350 | 0.836 | 7.42 | 1.55 | 9.14 | 18.40 | 0.998 | 19.814 |
| 400 | 0.835 | 7.68 | 1.87 | 9.41 | 19.24 | 1.093 | 20.778 |
| 450 | 0.833 | 7.89 | 2.12 | 9.61 | 19.88 | 1.191 | 21.530 |
| 500 | 0.832 | 8.05 | 2.32 | 9.76 | 20.37 | 1.291 | 22.124 |
| 600 | 0.830 | 8.27 | 2.60 | 9.96 | 21.07 | 1.499 | 22.988 |
| 700 | 0.828 | 8.42 | 2.79 | 10.10 | 21.53 | 1.712 | 23.574 |
| 800 | 0.827 | 8.51 | 2.92 | 10.19 | 21.84 | 1.929 | 23.993 |
| 900 | 0.826 | 8.59 | 3.01 | 10.25 | 22.06 | 2.148 | 24.307 |
| 1000 | 0.826 | 8.64 | 3.08 | 10.29 | 22.22 | 2.370 | 24.551 |

Under 30 K the mesh is too coarse for the few modes that count.

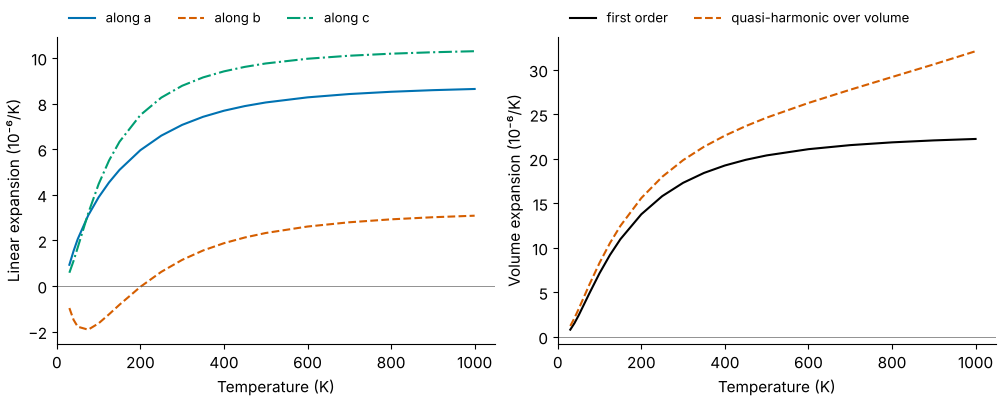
The coefficients of thermal expansion of S5, along the conventional cell's axes to first order (left) and of its volume (right). The quasi-harmonic curve ends where its least free energy leaves the volumes in the fit, or at 1,000 K.

#### The quasi-harmonic approximation over volume

At each of these volumes the cell's shape and the atoms were relaxed in the static potential, and the phonons were calculated again. Energies are in meV per atom, the static one being measured from the static minimum.

| Change (%) | Volume (Å³/atom) | Static energy | Static pressure (GPa) | Lowest mode (THz) | Mean (THz) | Phonons' free energy at 0 K | 300 K | 600 K | 900 K | In the fit |
| --- | --- | --- | --- | --- | --- | --- | --- | --- | --- | --- |
| −3.5 | 11.222 | 6.07 | 4.939 | 0.46 | 11.921 | 73.95 | 48.06 | −33.79 | −151.71 | yes |
| −2.0 | 11.396 | 1.93 | 2.706 | 0.45 | 11.778 | 73.07 | 46.84 | −35.76 | −154.52 | yes |
| −1.0 | 11.513 | 0.47 | 1.315 | 0.45 | 11.685 | 72.49 | 46.02 | −37.10 | −156.43 | yes |
| 0.0 | 11.629 | 0.00 | 0.000 | 0.45 | 11.592 | 71.91 | 45.18 | −38.47 | −158.39 | yes |
| 1.0 | 11.745 | 0.46 | −1.242 | 0.44 | 11.499 | 71.33 | 44.31 | −39.92 | −160.47 | yes |
| 2.0 | 11.862 | 1.79 | −2.415 | 0.44 | 11.411 | 70.79 | 43.48 | −41.30 | −162.45 | yes |
| 3.5 | 12.036 | 5.32 | −4.053 | 0.43 | 11.274 | 69.94 | 42.11 | −43.62 | −165.81 | yes |
| 5.0 | 12.211 | 10.56 | −5.550 | 0.42 | 11.141 | 69.11 | 40.69 | −46.07 | −169.35 | yes |
| 7.0 | 12.443 | 19.94 | −7.334 | 0.39 | 10.972 | 68.06 | 38.77 | −49.42 | −174.24 | yes |
| 9.5 | 12.734 | 31.49 | −6.212 | 0.15 | 11.035 | 68.46 | 38.74 | −49.85 | −175.01 | no |

Modes that are imaginary or under 0.1 THz are left out of the sums, and take their entropy with them. So the fit uses the longest run of volumes round the static one in which a real lowest mode keeps a third of its frequency, the share that is left out changes by under 0.05%, the cell relaxed, and the results lie on smooth curves.

The static energy is fitted by a third-order Birch–Murnaghan curve, which gives the calculated pressures within 0.02 GPa, and the phonons' free energy by a parabola, which misses it at 300 K by at most 0.032 meV per atom. Their sum F is least at the equilibrium volume. There B = V·∂²F/∂V², α = (∂s/∂V)/B with s the entropy, and Cp = Cv + T·V·B·α².

| T (K) | Volume (Å³/atom) | B (GPa) | α volume (10⁻⁶/K) | The same to first order | Cp (J/(K mol of atoms)) |
| --- | --- | --- | --- | --- | --- |
| 0 | 11.7016 | 124.9 | 0.0 | 0.0 | 0.000 |
| 50 | 11.7022 | 124.6 | 3.1 | 2.4 | 2.679 |
| 75 | 11.7034 | 124.3 | 5.8 | 4.8 | 5.379 |
| 100 | 11.7056 | 123.9 | 8.3 | 7.1 | 7.894 |
| 125 | 11.7083 | 123.4 | 10.5 | 9.2 | 10.068 |
| 150 | 11.7117 | 122.9 | 12.5 | 11.0 | 11.912 |
| 200 | 11.7199 | 121.8 | 15.6 | 13.8 | 14.826 |
| 250 | 11.7297 | 120.6 | 18.0 | 15.8 | 16.996 |
| 300 | 11.7407 | 119.4 | 19.8 | 17.3 | 18.638 |
| 350 | 11.7529 | 118.1 | 21.3 | 18.4 | 19.893 |
| 400 | 11.7657 | 116.8 | 22.6 | 19.2 | 20.862 |
| 450 | 11.7794 | 115.5 | 23.7 | 19.9 | 21.620 |
| 500 | 11.7938 | 114.1 | 24.6 | 20.4 | 22.222 |
| 600 | 11.8237 | 111.4 | 26.3 | 21.1 | 23.107 |
| 700 | 11.8558 | 108.6 | 27.8 | 21.5 | 23.724 |
| 800 | 11.8896 | 105.8 | 29.2 | 21.8 | 24.182 |
| 900 | 11.9251 | 102.9 | 30.6 | 22.1 | 24.546 |
| 1000 | 11.9626 | 99.9 | 32.1 | 22.2 | 24.852 |

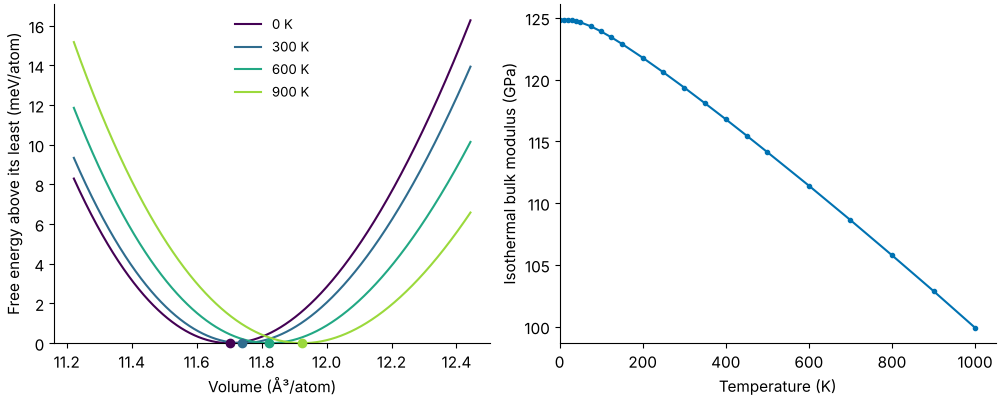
The fitted quasi-harmonic free energy of S5 against volume, each curve measured from its own lowest value, with a dot on each minimum that lies inside the range (left). The bulk modulus is the curvature at the minimum (right).

#### Error bars

The first-order calculation was repeated with a supercell of 1500 atoms, a mesh of 8×4×4 and strains of ±1.0%. Its lowest mode is 0.63 THz. At 300 K the two runs give the following.

| Run | α along a (10⁻⁶/K) | along b | along c | α volume | γ = αBV/Cv | Static B (GPa) | Cp (J/(K mol of atoms)) | Entropy (J/(K mol of atoms)) |
| --- | --- | --- | --- | --- | --- | --- | --- | --- |
| Main | 7.06 | 1.14 | 8.78 | 17.29 | 0.84 | 127.80 | 18.56 | 19.08 |
| Repeated | 6.48 | 2.09 | 8.77 | 17.34 | 0.84 | 127.80 | 18.56 | 19.09 |

The fit over volume was repeated without an outer volume.

| Fit | B (GPa) | α volume (10⁻⁶/K) |
| --- | --- | --- |
| All volumes | 119.35 | 19.84 |
| Without the smallest | 119.26 | 19.69 |
| Without the largest | 119.51 | 19.77 |

| Value | Source | Arithmetic | Change |
| --- | --- | --- | --- |
| Volume expansion, first order (10⁻⁶/K) | supercell, mesh and strain | 17.34 − 17.29 | 0.05 |
| Volume expansion, first order (10⁻⁶/K) | the two theories | 19.84 − 17.29 | 2.55 |
| Volume expansion, quasi-harmonic over volume (10⁻⁶/K) | the two theories | 17.29 − 19.84 | −2.55 |
| Volume expansion, quasi-harmonic over volume (10⁻⁶/K) | the fit's range | 19.69 − 19.84 | −0.15 |
| Grüneisen parameter, αBV/Cv | supercell, mesh and strain | 0.84 − 0.84 | 0.00 |
| Grüneisen parameter, αBV/Cv | the two theories | 2.55 × 0.0484, which is BV/Cv in 10⁶ K | 0.12 |
| Cp (J/(K mol of atoms)) | supercell, mesh and strain | 18.56 − 18.56 | 0.00 |
| Cp (J/(K mol of atoms)) | the expansion's bar | 2 × 2.55/17.74 × 0.09, which is Cp − Cv; 17.74 is the sum of the principal expansions without their signs | 0.03 |
| Vibrational entropy (J/(K mol of atoms)) | supercell, mesh and strain | 19.09 − 19.08 | 0.01 |
| Static bulk modulus (GPa) | supercell, mesh and strain | 127.80 − 127.80 | 0.00 |
| Bulk modulus, quasi-harmonic over volume (GPa) | the fit's range | 119.51 − 119.35 | 0.16 |

A value's bar is the root of the sum of the squares of its changes, and at least one in the last place that is printed.

### The polymorph's values

| At 300 K | Value | Error bar | The bar covers |
| --- | --- | --- | --- |
| Volume expansion, first order (10⁻⁶/K) | 17.3 | ±2.6 | supercell, mesh and strain; the two theories |
| Volume expansion, quasi-harmonic over volume (10⁻⁶/K) | 19.8 | ±2.6 | the two theories; the fit's range |
| Grüneisen parameter, αBV/Cv | 0.84 | ±0.12 | supercell, mesh and strain; the two theories |
| Cp (J/(K mol of atoms)) | 18.56 | ±0.03 | supercell, mesh and strain; the expansion's bar |
| Vibrational entropy (J/(K mol of atoms)) | 19.08 | ±0.01 | supercell, mesh and strain |
| Static bulk modulus (GPa) | 127.8 | ±0.1 | supercell, mesh and strain |
| Bulk modulus, quasi-harmonic over volume (GPa) | 119.4 | ±0.2 | the fit's range |
| Cp (J/(g K)) | 0.560 | ±0.001 | supercell, mesh and strain; the expansion's bar |
| Debye temperature of the hot limit, from the mean square frequency (K) | 855 | not calculated | nothing |

The linear expansion of S5 at 300 K, to first order and in 10⁻⁶/K, is:

| Run | Along a | Along b | Along c | Least principal value | Middle | Greatest |
| --- | --- | --- | --- | --- | --- | --- |
| Main | 7.1 | 1.1 | 8.8 | −0.2 | 6.8 | 10.7 |
| Repeated with other settings | 6.5 | 2.1 | 8.8 | 0.6 | 6.7 | 10.0 |

As a test, six supercells were drawn from the harmonic phonons' own distribution of displacements, with zero-point motion. This is the rms force that the harmonic constants miss in them, as a share of the whole, at the first of 100, 300 and 600 K where it passes 40%. The test's supercell is smaller than the phonons', and has harmonic constants of its own. A large share need not shift an element's mean frequency much.

| T (K) | All atoms of S5 | O | V | Cu | Y |
| --- | --- | --- | --- | --- | --- |
| 600 | 34% | 34% | 27% | 56% | 30% |

No bar covers anharmonicity beyond the quasi-harmonic level or the functional's error. The potential has no spins, so magnetic order, its heat capacity and its coupling to the lattice are left out. For Cu in S5 56% of the rms force isn't harmonic at 600 K, so that element's motion is rough from there. No separate long-range electric term is added to the phonons, so the splitting of longitudinal from transverse optical modes is missing at Γ and rough near it. Values above room temperature assume that the phase survives.

## Inelastic neutron scattering of polymorph S5

The phonons here are calculated in the learned interatomic potential that was used for the structure search.

A neutron that creates a phonon loses that phonon's energy, so the scattering at each momentum transfer Q maps the spectrum. For one mode of angular frequency ω and eigenvector e, the strength is |Σ b·exp(−Q·U·Q/2)·(Q·e)/√m|²·(n + 1)·ħ/(2ω). Σ runs over the primitive cell's N atoms, b is the natural element's coherent scattering length in pymatgen's table, U the atom's mean square displacement, m its mass and n the mode's occupation. The dynamical matrix is taken at Q with the atoms' positions in its phases, so e already holds the phase factor through which the atoms interfere. S(Q, E) is the sum of the strengths in an energy bin, averaged over the directions of Q, and divided by N and by the bin's width. Modes under 0.1 THz are left out.

### Polymorph S5

The phonons are the learned potential's, from a supercell of 3500 atoms. In each of 40 shells of Q, 0.25 1/Å thick, 100 vectors were drawn at random. The table gives S(Q, E) in thousandths of fm² per meV and atom, averaged over ranges of Q in 1/Å. Empty rows are skipped. Below the optical modes the scattering comes from few of the vectors, and is the least sure. Warming fills the low modes, but its thermal factor also weakens every one-phonon line, so the warm spectrum can lie under the cold one at high energies.

| Energy (meV) | 20 K, Q 0 to 2 | 20 K, Q 2 to 4 | 20 K, Q 4 to 6 | 20 K, Q 6 to 8 | 20 K, Q 8 to 10 | 300 K, Q 2 to 10 |
| --- | --- | --- | --- | --- | --- | --- |
| 0.0 to 2.6 | 0.0 | 1.7 | 3.7 | 6.2 | 6.9 | 36.8 |
| 2.6 to 5.2 | 0.1 | 2.7 | 10.2 | 25.1 | 24.3 | 76.7 |
| 5.2 to 7.9 | 0.4 | 6.7 | 18.5 | 35.7 | 40.6 | 82.8 |
| 7.9 to 10.5 | 2.3 | 21.6 | 54.8 | 107.3 | 153.4 | 194.9 |
| 10.5 to 13.1 | 1.8 | 19.1 | 46.2 | 89.1 | 128.1 | 140.3 |
| 13.1 to 15.7 | 1.8 | 23.1 | 62.0 | 107.3 | 159.8 | 154.9 |
| 15.7 to 18.3 | 1.8 | 25.1 | 61.9 | 116.8 | 168.0 | 144.9 |
| 18.3 to 20.9 | 1.7 | 21.5 | 54.2 | 102.7 | 148.5 | 115.2 |
| 20.9 to 23.6 | 1.4 | 18.6 | 46.3 | 85.7 | 126.2 | 90.1 |
| 23.6 to 26.2 | 1.4 | 18.6 | 48.5 | 87.6 | 124.5 | 85.3 |
| 26.2 to 28.8 | 1.6 | 18.3 | 45.1 | 87.1 | 123.9 | 79.1 |
| 28.8 to 31.4 | 1.3 | 15.7 | 39.3 | 69.3 | 99.8 | 62.0 |
| 31.4 to 34.0 | 1.1 | 12.0 | 31.5 | 57.2 | 81.1 | 48.6 |
| 34.0 to 36.6 | 0.8 | 9.4 | 24.7 | 46.4 | 66.6 | 37.9 |
| 36.6 to 39.3 | 1.2 | 11.1 | 26.9 | 52.7 | 77.7 | 41.9 |
| 39.3 to 41.9 | 1.3 | 10.3 | 25.9 | 46.4 | 67.3 | 36.3 |
| 41.9 to 44.5 | 1.1 | 7.9 | 19.9 | 35.4 | 53.5 | 27.6 |
| 44.5 to 47.1 | 1.5 | 8.3 | 22.4 | 38.2 | 57.2 | 29.2 |
| 47.1 to 49.7 | 1.9 | 10.4 | 26.2 | 46.1 | 71.2 | 35.2 |
| 49.7 to 52.3 | 1.7 | 8.0 | 19.9 | 36.0 | 55.1 | 27.0 |
| 52.3 to 55.0 | 2.1 | 8.7 | 22.3 | 37.8 | 59.2 | 29.0 |
| 55.0 to 57.6 | 1.7 | 6.3 | 17.8 | 30.6 | 44.3 | 22.0 |
| 57.6 to 60.2 | 1.2 | 5.4 | 13.9 | 24.6 | 37.3 | 17.8 |
| 60.2 to 62.8 | 0.6 | 2.4 | 6.1 | 9.9 | 16.7 | 7.6 |
| 62.8 to 65.4 | 0.3 | 1.4 | 4.2 | 7.0 | 10.5 | 5.0 |
| 65.4 to 68.0 | 0.8 | 2.8 | 8.1 | 14.1 | 23.2 | 10.4 |
| 68.0 to 70.7 | 0.7 | 2.7 | 7.8 | 12.4 | 21.0 | 9.6 |
| 86.4 to 89.0 | 0.2 | 2.1 | 5.8 | 10.1 | 15.2 | 6.9 |
| 89.0 to 91.6 | 0.2 | 2.5 | 6.4 | 12.1 | 17.6 | 8.0 |
| 91.6 to 94.2 | 0.2 | 2.9 | 7.6 | 13.4 | 19.7 | 9.0 |
| 94.2 to 96.8 | 0.4 | 2.9 | 7.8 | 13.4 | 20.9 | 9.3 |
| 96.8 to 99.4 | 0.3 | 1.9 | 5.2 | 8.9 | 14.5 | 6.3 |
| 99.4 to 102.1 | 0.6 | 2.7 | 7.1 | 12.6 | 19.4 | 8.6 |
| 102.1 to 104.7 | 0.5 | 2.4 | 5.8 | 10.4 | 15.6 | 7.0 |
| 104.7 to 107.3 | 0.7 | 2.8 | 6.7 | 13.7 | 19.5 | 8.7 |
| 107.3 to 109.9 | 0.3 | 1.2 | 3.1 | 5.8 | 8.5 | 3.7 |
| 109.9 to 112.5 | 0.3 | 1.4 | 3.9 | 6.3 | 10.5 | 4.4 |
| 112.5 to 115.1 | 0.1 | 0.5 | 1.5 | 2.5 | 3.7 | 1.6 |
| 115.1 to 117.8 | 0.1 | 0.5 | 1.1 | 1.9 | 3.5 | 1.3 |
| 117.8 to 120.4 | 0.2 | 0.8 | 2.1 | 3.4 | 5.6 | 2.3 |
| 120.4 to 123.0 | 0.0 | 0.1 | 0.2 | 0.5 | 0.7 | 0.3 |

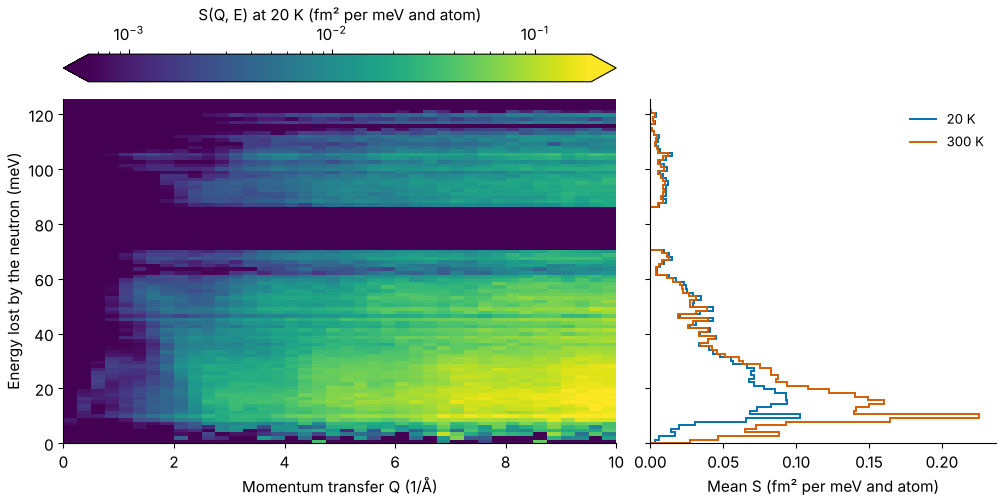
The coherent one-phonon scattering by a powder of S5 at 20 K (left, on a logarithmic scale), and its mean over Q from 2 to 10 1/Å at two temperatures (right). The speckle comes from sampling 100 vectors in each shell of Q.

These are the peaks of the mean spectrum at 20 K. A peak is a bin, 1.31 meV wide, that stands over three combined standard errors above the dip between it and any higher one. The search starts after the first bin that lies wholly above 0.1 THz, and at most the ten highest are listed.

| Energy (meV) | THz | S (fm² per meV and atom) | Standard error of S over ten batches of directions |
| --- | --- | --- | --- |
| 9.8 | 2.37 | 0.1028 | ±0.0023 |
| 15.0 | 3.64 | 0.0934 | ±0.0017 |
| 38.6 | 9.33 | 0.0448 | ±0.0010 |
| 41.2 | 9.97 | 0.0411 | ±0.0007 |
| 45.1 | 10.92 | 0.0427 | ±0.0006 |
| 49.1 | 11.86 | 0.0427 | ±0.0011 |
| 53.0 | 12.81 | 0.0347 | ±0.0004 |
| 67.4 | 16.29 | 0.0151 | ±0.0003 |
| 94.9 | 22.94 | 0.0119 | ±0.0003 |
| 105.3 | 25.47 | 0.0146 | ±0.0002 |

### Limits

As a test, six supercells were drawn from the harmonic phonons' own distribution of displacements, with zero-point motion. This is the rms force that the harmonic constants miss in them, as a share of the whole, at the first of 100, 300 and 600 K where it passes 40%. The test's supercell is smaller than the phonons', and has harmonic constants of its own. A large share need not shift an element's mean frequency much.

| T (K) | All atoms of S5 | O | V | Cu | Y |
| --- | --- | --- | --- | --- | --- |
| 600 | 34% | 34% | 27% | 56% | 30% |

The bars cover the sampling alone. Incoherent scattering, absorption, scattering by several phonons and the modes' widths are left out, as is which Q and E an instrument can reach. For Cu in S5 56% of the rms force isn't harmonic at 600 K, so that element's motion is rough from there. No separate long-range electric term is added to the phonons, so the splitting of longitudinal from transverse optical modes is missing at Γ and rough near it. The potential has no spins, and magnetic scattering is left out.

## Powder patterns and thermal motion of polymorph S5

DFT here is VASP in r²SCAN+rVV10.

The phonons here are calculated in the learned interatomic potential that was used for the structure search.

A powder pattern is how a laboratory would recognise the phase. The lines' places follow from the cell by Bragg's law, λ = 2d sin θ, and their strengths from the structure factor F = Σ f·exp(−2π² g·U·g)·exp(2πi g·r), summed over the atoms. Here g is the reciprocal vector of length 1/d, r an atom's place, U its tensor of mean square displacements, and f its scattering strength. For X-rays f starts at the atomic number and falls with sin θ/λ, and for neutrons it's a fixed length, which doesn't grow with the atomic number. Both come from standard tables for neutral, natural atoms. The wavelength is set to λ = 1.5406 Å (copper Kα₁) throughout.

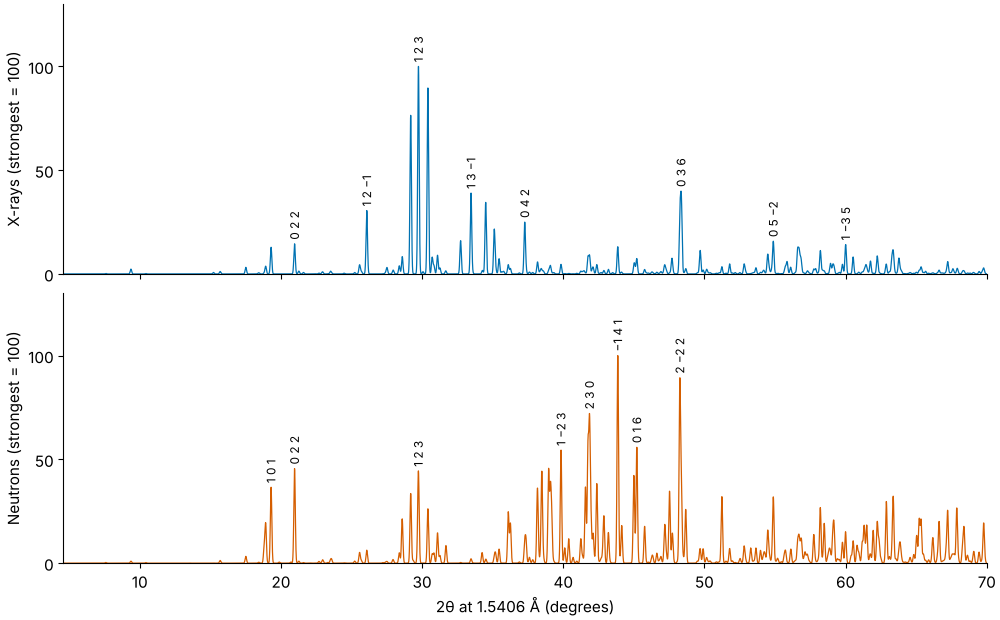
The calculated powder pattern of S5, for X-rays (top) and neutrons (bottom). Lines are given a full width of 0.12°, and some strong peaks are labelled, in the conventional cell of S5, by the reflection that adds the most at their top.

### Polymorph S5

DFT's static cell, in P-1, has a = 5.117, b = 9.876 and c = 11.998 Å, with α = 75.2°, β = 89.1° and γ = 80.3°. The thermal strain comes from the learned potential's phonons in twelve strained cells. To first order it is the elastic compliance times Σ E·γ/V, where E is a mode's energy with its zero-point part, γ its Grüneisen tensor and V the volume. At 300 K that gives 0.34%, 0.19% and 0.38% along a, b and c. The cell then has a = 5.134, b = 9.895 and c = 12.043 Å, with α = 75.1°, β = 89.0° and γ = 80.4°, which is 0.9% larger in volume. The fractional coordinates are left as DFT's.

#### Thermal motion

An atom of mass m has U = Σ E·e·e*/(m·ω²), averaged over the mesh's wave vectors and summed over the branches, where E is a mode's energy with its zero-point part and e the atom's part of its eigenvector. These come from the learned potential's harmonic phonons, on a mesh of 12×6×4. A finite mesh misses a little of the longest waves' motion. At 300 K the distinct sites have the following, in Å², with B = 8π²U for the mean.

| Element and Wyckoff letter | x | y | z | Least U | Middle | Greatest | Mean U | B |
| --- | --- | --- | --- | --- | --- | --- | --- | --- |
| O i | 0.0453 | 0.5707 | 0.1648 | 0.0048 | 0.0096 | 0.0179 | 0.0108 | 0.85 |
| O i | 0.2440 | 0.6556 | 0.9194 | 0.0057 | 0.0075 | 0.0175 | 0.0102 | 0.81 |
| O i | 0.4477 | 0.8533 | 0.5252 | 0.0055 | 0.0062 | 0.0103 | 0.0074 | 0.58 |
| O i | 0.0030 | 0.9184 | 0.7880 | 0.0050 | 0.0063 | 0.0107 | 0.0073 | 0.58 |
| O i | 0.2501 | 0.3459 | 0.5915 | 0.0051 | 0.0060 | 0.0146 | 0.0086 | 0.68 |
| O i | 0.7431 | 0.3781 | 0.5284 | 0.0053 | 0.0062 | 0.0092 | 0.0069 | 0.55 |
| O i | 0.5430 | 0.7911 | 0.7526 | 0.0053 | 0.0055 | 0.0113 | 0.0074 | 0.58 |
| O i | 0.5706 | 0.5658 | 0.6705 | 0.0055 | 0.0061 | 0.0159 | 0.0092 | 0.72 |
| O i | 0.0644 | 0.1458 | 0.9670 | 0.0053 | 0.0062 | 0.0103 | 0.0073 | 0.57 |
| O i | 0.4676 | 0.0760 | 0.7188 | 0.0051 | 0.0069 | 0.0098 | 0.0073 | 0.57 |
| O i | 0.0537 | 0.7196 | 0.6563 | 0.0067 | 0.0091 | 0.0118 | 0.0092 | 0.73 |
| O i | 0.0711 | 0.0904 | 0.5594 | 0.0048 | 0.0061 | 0.0102 | 0.0071 | 0.56 |
| O i | 0.4276 | 0.9037 | 0.9412 | 0.0050 | 0.0062 | 0.0104 | 0.0072 | 0.57 |
| O i | 0.4585 | 0.2880 | 0.8370 | 0.0051 | 0.0073 | 0.0118 | 0.0080 | 0.63 |
| O i | 0.9176 | 0.2058 | 0.7381 | 0.0051 | 0.0071 | 0.0105 | 0.0076 | 0.60 |
| O i | 0.2524 | 0.3743 | 0.0357 | 0.0055 | 0.0067 | 0.0093 | 0.0072 | 0.57 |
| V i | 0.1777 | 0.3067 | 0.9213 | 0.0036 | 0.0046 | 0.0048 | 0.0044 | 0.34 |
| V i | 0.3360 | 0.6952 | 0.5834 | 0.0038 | 0.0049 | 0.0055 | 0.0048 | 0.38 |
| V i | 0.1790 | 0.1782 | 0.6515 | 0.0037 | 0.0041 | 0.0046 | 0.0041 | 0.33 |
| V i | 0.2984 | 0.8186 | 0.8512 | 0.0038 | 0.0042 | 0.0049 | 0.0043 | 0.34 |
| Cu i | 0.5959 | 0.3559 | 0.6822 | 0.0050 | 0.0063 | 0.0144 | 0.0086 | 0.68 |
| Cu g | 0.0000 | 0.5000 | 0.5000 | 0.0041 | 0.0050 | 0.0101 | 0.0064 | 0.51 |
| Cu i | 0.7661 | 0.6121 | 0.7969 | 0.0043 | 0.0064 | 0.0160 | 0.0089 | 0.70 |
| Cu e | 0.5000 | 0.5000 | 0.0000 | 0.0044 | 0.0063 | 0.0097 | 0.0068 | 0.54 |
| Y i | 0.7627 | 0.9399 | 0.6160 | 0.0040 | 0.0044 | 0.0053 | 0.0046 | 0.36 |
| Y i | 0.7313 | 0.0597 | 0.8872 | 0.0039 | 0.0048 | 0.0049 | 0.0045 | 0.36 |

| T (K) | Mean U of O | Mean U of V | Mean U of Cu | Mean U of Y |
| --- | --- | --- | --- | --- |
| 0 | 0.0034 | 0.0014 | 0.0019 | 0.0012 |
| 100 | 0.0041 | 0.0020 | 0.0032 | 0.0019 |
| 200 | 0.0059 | 0.0031 | 0.0055 | 0.0032 |
| 300 | 0.0080 | 0.0044 | 0.0080 | 0.0046 |
| 400 | 0.0103 | 0.0057 | 0.0106 | 0.0060 |
| 600 | 0.0149 | 0.0084 | 0.0158 | 0.0089 |
| 900 | 0.0220 | 0.0125 | 0.0236 | 0.0133 |

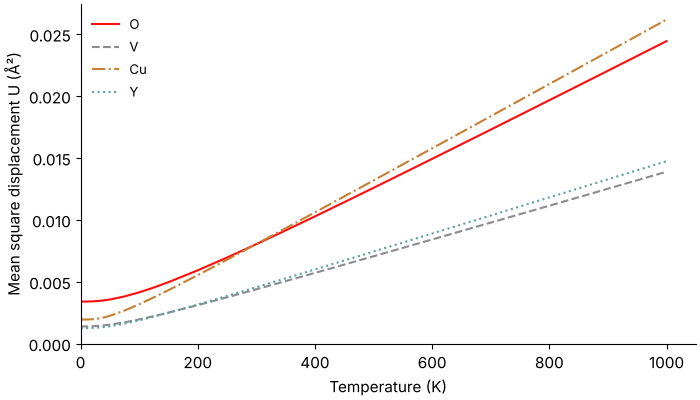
The harmonic mean square displacement along one direction in S5, averaged over directions and over each element's atoms. What remains at 0 K is zero-point motion.

#### The strongest X-ray line, worked through

For 1 2 3, d = 3.0016 Å, so 2θ = 29.74° and sin θ/λ = 0.1666 per Å. Each element's sum is over its atoms in the calculated cell of 50, and holds their phases and thermal factors.

| Element | f (electrons) | Sum, real part | Imaginary part |
| --- | --- | --- | --- |
| O | 6.19 | −2.097 | 0.000 |
| V | 18.09 | −7.777 | 0.000 |
| Cu | 24.76 | −4.588 | 0.000 |
| Y | 32.11 | −3.952 | 0.000 |

Adding f times each sum gives |F| = 394.2 electrons. The line's strength is |F|² times the number of equivalent reflections, 2, times the Lorentz and polarisation factor (1 + cos²2θ)/(sin²θ·cos θ) = 27.6. Neutrons have the same form without the factor 1 + cos²2θ.

#### Lines

From 2θ = 3.1° to 70°, 265 distinct reflections reach 1% of the strongest for X-rays or for neutrons. These are the 150 strongest. Reflections that overlap are listed apart.

| h k l | d (Å) | 2θ (°) | Equivalents | X-ray F (electrons) | X-ray strength (strongest = 100) | Neutron F (fm) | Neutron strength (strongest = 100) |
| --- | --- | --- | --- | --- | --- | --- | --- |
| 1 0 0 | 5.0602 | 17.51 | 2 | 40.5 | 3.2 | 12.7 | 3.4 |
| 0 2 0 | 4.7131 | 18.81 | 2 | 15.8 | 0.4 | 20.6 | 7.7 |
| 1 0 −1 | 4.6870 | 18.92 | 2 | 47.2 | 3.7 | 32.6 | 19.2 |
| 1 0 1 | 4.5951 | 19.30 | 2 | 89.8 | 12.9 | 46.7 | 37.7 |
| 0 2 2 | 4.2341 | 20.96 | 2 | 104.0 | 14.5 | 56.5 | 47.0 |
| 1 2 2 | 3.4809 | 25.57 | 2 | 70.3 | 4.4 | 23.0 | 5.3 |
| 1 2 −1 | 3.4142 | 26.08 | 2 | 189.5 | 30.6 | 25.8 | 6.4 |
| −1 2 1 | 3.2395 | 27.51 | 2 | 63.4 | 3.1 | 9.6 | 0.8 |
| 0 3 0 | 3.1421 | 28.38 | 2 | 74.3 | 3.9 | 25.0 | 5.2 |
| 0 3 2 | 3.1210 | 28.58 | 2 | 8.9 | 0.1 | 29.1 | 6.9 |
| 1 0 −3 | 3.1193 | 28.59 | 2 | 109.0 | 8.3 | 43.5 | 15.3 |
| −1 1 3 | 3.0569 | 29.19 | 2 | 337.8 | 76.4 | 66.5 | 34.6 |
| 0 1 4 | 3.0062 | 29.69 | 2 | 9.9 | 0.1 | 24.8 | 4.6 |
| 1 2 3 | 3.0016 | 29.74 | 2 | 394.2 | 100.0 | 75.2 | 42.7 |
| 1 −2 1 | 2.9372 | 30.41 | 2 | 382.3 | 89.7 | 61.1 | 27.0 |
| 0 0 4 | 2.9089 | 30.71 | 2 | 115.0 | 7.9 | 25.0 | 4.4 |
| 1 3 0 | 2.8973 | 30.84 | 2 | 80.5 | 3.9 | 26.3 | 4.9 |
| 1 1 −3 | 2.8743 | 31.09 | 2 | 124.1 | 9.0 | 46.6 | 15.0 |
| 1 3 2 | 2.8590 | 31.26 | 2 | 70.1 | 2.8 | 23.3 | 3.7 |
| 0 2 4 | 2.8213 | 31.69 | 2 | 13.1 | 0.1 | 33.1 | 7.3 |
| −1 2 3 | 2.7342 | 32.73 | 2 | 175.1 | 16.1 | 7.3 | 0.3 |
| 1 3 −1 | 2.6756 | 33.46 | 2 | 279.4 | 39.0 | 18.5 | 2.1 |
| 1 3 3 | 2.6162 | 34.25 | 2 | 10.6 | 0.1 | 28.9 | 4.9 |
| 0 1 −4 | 2.5974 | 34.50 | 2 | 269.9 | 34.0 | 12.2 | 0.9 |
| 2 1 0 | 2.5538 | 35.11 | 2 | 216.6 | 21.1 | 21.1 | 2.5 |
| 2 0 0 | 2.5301 | 35.45 | 2 | 129.4 | 7.4 | 35.8 | 7.0 |
| 1 2 −3 | 2.4859 | 36.10 | 2 | 82.3 | 2.9 | 67.9 | 24.2 |
| 0 3 4 | 2.4760 | 36.25 | 2 | 79.0 | 2.6 | 61.2 | 19.5 |
| 0 4 2 | 2.4109 | 37.27 | 2 | 247.2 | 24.1 | 43.7 | 9.5 |
| 2 2 1 | 2.4057 | 37.35 | 2 | 72.7 | 2.1 | 32.0 | 5.1 |
| 2 2 0 | 2.4046 | 37.37 | 2 | 9.4 | 0.0 | 33.3 | 5.5 |
| 0 4 0 | 2.3566 | 38.16 | 2 | 88.3 | 2.9 | 71.6 | 24.4 |
| 1 4 1 | 2.3547 | 38.19 | 2 | 92.1 | 3.2 | 55.6 | 14.7 |
| −1 3 3 | 2.3375 | 38.48 | 2 | 42.4 | 0.7 | 94.5 | 41.8 |
| 2 2 2 | 2.3101 | 38.96 | 2 | 58.0 | 1.2 | 99.0 | 44.8 |
| 2 1 −2 | 2.3027 | 39.09 | 2 | 102.0 | 3.7 | 86.3 | 33.9 |
| 2 0 2 | 2.2976 | 39.18 | 2 | 33.6 | 0.4 | 69.3 | 21.8 |
| 1 −2 3 | 2.2609 | 39.84 | 2 | 101.2 | 3.5 | 111.0 | 54.2 |
| −2 1 2 | 2.2468 | 40.10 | 2 | 21.0 | 0.1 | 41.8 | 7.6 |
| 0 2 −4 | 2.2318 | 40.38 | 2 | 28.1 | 0.3 | 53.2 | 12.1 |
| 1 1 5 | 2.1873 | 41.24 | 2 | 65.0 | 1.3 | 53.9 | 12.0 |
| 2 3 1 | 2.1811 | 41.36 | 2 | 54.9 | 0.9 | 27.4 | 3.1 |
| 1 2 5 | 2.1707 | 41.57 | 2 | 35.5 | 0.4 | 96.1 | 37.7 |
| −1 1 5 | 2.1619 | 41.75 | 2 | 160.2 | 7.9 | 117.6 | 55.9 |
| 2 3 0 | 2.1563 | 41.86 | 2 | 165.9 | 8.4 | 128.9 | 66.9 |
| 1 4 −1 | 2.1512 | 41.96 | 2 | 4.8 | 0.0 | 67.9 | 18.5 |
| 2 2 −2 | 2.1437 | 42.12 | 2 | 93.9 | 2.6 | 59.8 | 14.2 |
| 2 3 2 | 2.1314 | 42.37 | 2 | 122.7 | 4.5 | 99.6 | 39.1 |
| 2 −1 2 | 2.1118 | 42.79 | 2 | 8.2 | 0.0 | 28.3 | 3.1 |
| 1 3 −3 | 2.1077 | 42.87 | 2 | 74.6 | 1.6 | 76.5 | 22.6 |
| 1 0 5 | 2.0928 | 43.19 | 2 | 40.1 | 0.5 | 55.2 | 11.6 |
| 2 3 −1 | 2.0641 | 43.83 | 2 | 77.8 | 1.7 | 32.7 | 4.0 |
| −1 4 1 | 2.0624 | 43.86 | 2 | 207.5 | 11.8 | 164.2 | 100.0 |
| 1 3 5 | 2.0500 | 44.14 | 2 | 39.2 | 0.4 | 69.1 | 17.5 |
| 1 1 −5 | 2.0130 | 45.00 | 2 | 80.8 | 1.7 | 109.8 | 42.8 |
| 0 4 −2 | 2.0114 | 45.04 | 2 | 122.3 | 3.9 | 15.3 | 0.8 |
| 2 −2 1 | 2.0075 | 45.13 | 2 | 66.3 | 1.1 | 32.7 | 3.8 |
| 0 1 6 | 2.0040 | 45.21 | 2 | 166.4 | 7.1 | 126.8 | 56.5 |
| −1 4 3 | 1.9812 | 45.76 | 2 | 82.7 | 1.7 | 70.8 | 17.3 |
| 0 5 2 | 1.9464 | 46.63 | 2 | 58.6 | 0.8 | 38.5 | 4.9 |
| 2 0 −4 | 1.9351 | 46.91 | 2 | 66.8 | 1.1 | 31.1 | 3.2 |
| 1 5 1 | 1.9249 | 47.18 | 2 | 101.7 | 2.4 | 49.5 | 8.0 |
| 1 −1 5 | 1.9241 | 47.20 | 2 | 83.1 | 1.6 | 57.2 | 10.7 |
| −1 3 5 | 1.9203 | 47.30 | 2 | 84.6 | 1.7 | 35.6 | 4.1 |
| −2 1 4 | 1.9116 | 47.53 | 2 | 44.0 | 0.4 | 103.7 | 34.7 |
| 2 4 2 | 1.9056 | 47.68 | 2 | 151.9 | 5.2 | 3.4 | 0.0 |
| 0 3 −4 | 1.9041 | 47.73 | 2 | 112.6 | 2.9 | 67.6 | 14.7 |
| 2 −2 2 | 1.8847 | 48.25 | 2 | 166.2 | 6.1 | 146.4 | 67.4 |
| 2 0 4 | 1.8839 | 48.27 | 2 | 314.3 | 21.8 | 80.3 | 20.3 |
| 0 3 6 | 1.8809 | 48.35 | 2 | 293.6 | 19.0 | 82.2 | 21.2 |
| 2 1 −4 | 1.8800 | 48.38 | 2 | 267.7 | 15.7 | 73.6 | 17.0 |
| 1 4 5 | 1.8693 | 48.67 | 2 | 95.3 | 2.0 | 91.6 | 26.0 |
| −2 3 2 | 1.8330 | 49.70 | 2 | 229.2 | 10.9 | 45.7 | 6.2 |
| 2 −3 0 | 1.8259 | 49.90 | 2 | 96.1 | 1.9 | 48.8 | 7.1 |
| 1 5 −1 | 1.7817 | 51.23 | 2 | 134.8 | 3.5 | 107.7 | 33.0 |
| 2 2 −4 | 1.7641 | 51.78 | 2 | 160.4 | 4.8 | 51.0 | 7.3 |
| 0 4 6 | 1.7322 | 52.81 | 2 | 159.9 | 4.6 | 54.2 | 7.9 |
| −1 5 1 | 1.7181 | 53.27 | 2 | 15.2 | 0.0 | 52.1 | 7.2 |
| 2 4 −2 | 1.7071 | 53.65 | 2 | 130.9 | 3.0 | 53.3 | 7.5 |
| 3 1 1 | 1.6977 | 53.97 | 2 | 68.3 | 0.8 | 49.3 | 6.3 |
| 3 1 −1 | 1.6882 | 54.29 | 2 | 26.0 | 0.1 | 35.5 | 3.3 |
| 2 5 2 | 1.6828 | 54.48 | 2 | 226.8 | 8.6 | 75.9 | 14.8 |
| −2 3 4 | 1.6798 | 54.59 | 2 | 99.8 | 1.7 | 34.0 | 3.0 |
| 0 5 −2 | 1.6716 | 54.88 | 2 | 303.6 | 15.2 | 112.2 | 32.1 |
| 2 5 3 | 1.6475 | 55.75 | 2 | 95.4 | 1.4 | 39.0 | 3.8 |
| 1 3 −5 | 1.6448 | 55.85 | 2 | 185.0 | 5.4 | 4.5 | 0.0 |
| 1 −4 3 | 1.6374 | 56.13 | 2 | 78.5 | 1.0 | 46.3 | 5.3 |
| 1 1 7 | 1.6249 | 56.60 | 2 | 265.3 | 10.8 | 61.1 | 9.0 |
| −1 1 7 | 1.6222 | 56.70 | 2 | 247.5 | 9.4 | 61.9 | 9.3 |
| −2 4 2 | 1.6197 | 56.79 | 2 | 178.9 | 4.9 | 49.2 | 5.8 |
| 1 6 1 | 1.6181 | 56.85 | 2 | 155.1 | 3.7 | 40.5 | 3.9 |
| 2 3 −4 | 1.6174 | 56.88 | 2 | 84.8 | 1.1 | 52.1 | 6.5 |
| 3 3 1 | 1.6112 | 57.12 | 2 | 20.4 | 0.1 | 46.7 | 5.2 |
| 2 −4 0 | 1.5955 | 57.74 | 2 | 124.9 | 2.3 | 73.2 | 12.6 |
| 2 5 4 | 1.5841 | 58.19 | 2 | 113.1 | 1.8 | 62.4 | 9.0 |
| 3 −1 1 | 1.5835 | 58.21 | 2 | 243.8 | 8.6 | 84.3 | 16.5 |
| 3 1 3 | 1.5768 | 58.49 | 2 | 94.3 | 1.3 | 88.1 | 17.9 |
| 0 5 6 | 1.5686 | 58.82 | 2 | 18.7 | 0.0 | 48.9 | 5.5 |
| 2 3 6 | 1.5665 | 58.91 | 2 | 109.4 | 1.7 | 42.6 | 4.1 |
| 3 3 −1 | 1.5658 | 58.94 | 2 | 152.2 | 3.3 | 4.7 | 0.1 |
| 3 0 −3 | 1.5623 | 59.08 | 2 | 164.3 | 3.8 | 69.4 | 10.9 |
| 0 6 4 | 1.5605 | 59.16 | 2 | 93.1 | 1.2 | 65.6 | 9.7 |
| 2 0 −6 | 1.5596 | 59.19 | 2 | 104.7 | 1.5 | 58.2 | 7.6 |
| −1 5 5 | 1.5459 | 59.77 | 2 | 169.2 | 3.9 | 15.6 | 0.5 |
| −1 3 7 | 1.5459 | 59.77 | 2 | 69.9 | 0.7 | 65.7 | 9.6 |
| 1 −3 5 | 1.5407 | 59.99 | 2 | 279.9 | 10.6 | 82.9 | 15.2 |
| 3 3 3 | 1.5401 | 60.02 | 2 | 173.7 | 4.1 | 11.2 | 0.3 |
| 3 0 3 | 1.5317 | 60.38 | 2 | 4.8 | 0.0 | 39.8 | 3.5 |
| −3 1 3 | 1.5284 | 60.53 | 2 | 215.8 | 6.2 | 62.5 | 8.6 |
| 1 1 −7 | 1.5221 | 60.80 | 2 | 11.6 | 0.0 | 62.9 | 8.6 |
| 2 0 6 | 1.5194 | 60.92 | 2 | 78.1 | 0.8 | 47.6 | 4.9 |
| 2 1 −6 | 1.5138 | 61.18 | 2 | 85.5 | 0.9 | 65.7 | 9.3 |
| 3 4 1 | 1.5109 | 61.31 | 2 | 105.9 | 1.4 | 88.7 | 16.9 |
| 3 −2 0 | 1.5094 | 61.37 | 2 | 87.5 | 1.0 | 40.9 | 3.6 |
| 2 5 −2 | 1.5081 | 61.43 | 2 | 153.1 | 3.0 | 5.4 | 0.1 |
| 3 2 −3 | 1.5068 | 61.49 | 2 | 117.7 | 1.8 | 92.5 | 18.3 |
| 2 4 6 | 1.5008 | 61.76 | 2 | 204.4 | 5.3 | 15.4 | 0.5 |
| 0 1 8 | 1.4967 | 61.95 | 2 | 48.0 | 0.3 | 87.2 | 16.1 |
| 1 6 5 | 1.4904 | 62.24 | 2 | 263.3 | 8.6 | 97.3 | 19.9 |
| 0 3 −6 | 1.4879 | 62.36 | 2 | 44.7 | 0.2 | 69.2 | 10.0 |
| 3 −2 1 | 1.4769 | 62.88 | 2 | 155.1 | 2.9 | 52.4 | 5.7 |
| 1 −1 7 | 1.4766 | 62.89 | 2 | 108.7 | 1.4 | 108.6 | 24.4 |
| 2 −4 2 | 1.4686 | 63.27 | 2 | 231.9 | 6.4 | 40.3 | 3.3 |
| 1 4 −5 | 1.4668 | 63.36 | 2 | 188.7 | 4.3 | 96.5 | 19.0 |
| −1 6 1 | 1.4666 | 63.37 | 2 | 201.4 | 4.8 | 3.4 | 0.0 |
| 3 4 3 | 1.4663 | 63.38 | 2 | 55.3 | 0.4 | 81.5 | 13.6 |
| −2 3 6 | 1.4582 | 63.78 | 2 | 217.7 | 5.6 | 50.1 | 5.1 |
| −1 4 7 | 1.4564 | 63.86 | 2 | 113.9 | 1.5 | 64.4 | 8.4 |
| 2 2 −6 | 1.4371 | 64.82 | 2 | 54.6 | 0.3 | 46.4 | 4.3 |
| 2 −1 6 | 1.4334 | 65.01 | 2 | 59.1 | 0.4 | 47.1 | 4.4 |
| −2 5 2 | 1.4327 | 65.05 | 2 | 12.3 | 0.0 | 64.2 | 8.1 |
| 2 6 4 | 1.4295 | 65.21 | 2 | 112.1 | 1.4 | 101.5 | 20.2 |
| 0 6 −2 | 1.4270 | 65.34 | 2 | 99.1 | 1.1 | 89.9 | 15.8 |
| 1 2 −7 | 1.4269 | 65.35 | 2 | 120.4 | 1.6 | 43.1 | 3.6 |
| 0 5 −4 | 1.4236 | 65.52 | 2 | 57.7 | 0.4 | 38.6 | 2.9 |
| 0 6 6 | 1.4114 | 66.16 | 2 | 46.9 | 0.2 | 60.4 | 7.0 |
| 0 4 8 | 1.4106 | 66.19 | 2 | 53.3 | 0.3 | 57.5 | 6.4 |
| 2 −5 0 | 1.4026 | 66.62 | 2 | 121.5 | 1.6 | 96.5 | 17.7 |
| 3 5 2 | 1.3936 | 67.11 | 2 | 67.1 | 0.5 | 44.7 | 3.8 |
| 1 7 1 | 1.3915 | 67.23 | 2 | 220.2 | 5.1 | 101.9 | 19.5 |
| 3 1 5 | 1.3914 | 67.23 | 2 | 33.9 | 0.1 | 54.3 | 5.5 |
| 1 4 8 | 1.3859 | 67.53 | 2 | 59.1 | 0.4 | 40.6 | 3.1 |
| −2 5 4 | 1.3799 | 67.87 | 2 | 93.9 | 0.9 | 118.2 | 25.9 |
| 2 0 7 | 1.3723 | 68.30 | 2 | 74.5 | 0.6 | 39.7 | 2.9 |
| −3 1 5 | 1.3719 | 68.32 | 2 | 42.9 | 0.2 | 41.7 | 3.2 |
| −3 3 3 | 1.3706 | 68.39 | 2 | 101.0 | 1.0 | 86.7 | 13.8 |
| 3 −2 3 | 1.3585 | 69.09 | 2 | 67.2 | 0.4 | 53.1 | 5.1 |
| −1 5 7 | 1.3522 | 69.45 | 2 | 110.5 | 1.2 | 54.0 | 5.2 |
| 3 4 5 | 1.3469 | 69.77 | 2 | 97.7 | 0.9 | 68.3 | 8.3 |
| 0 7 0 | 1.3466 | 69.78 | 2 | 136.7 | 1.8 | 80.4 | 11.5 |

### Limits

As a test, six supercells were drawn from the harmonic phonons' own distribution of displacements, with zero-point motion. This is the rms force that the harmonic constants miss in them, as a share of the whole, at the first of 100, 300 and 600 K where it passes 40%. The test's supercell is smaller than the phonons', and has harmonic constants of its own. A large share need not shift an element's mean frequency much.

| T (K) | All atoms of S5 | O | V | Cu | Y |
| --- | --- | --- | --- | --- | --- |
| 600 | 34% | 34% | 27% | 56% | 30% |

Texture, absorption, anomalous scattering and diffuse scattering are left out. The neutron pattern is the nuclei's alone, with no magnetic lines. For Cu in S5 56% of the rms force isn't harmonic at 600 K, so that element's motion is rough from there. No separate long-range electric term is added to the phonons, so the splitting of longitudinal from transverse optical modes is missing at Γ and rough near it.

## Local structure and the atoms' vibrations of polymorph S5

The phonons here are calculated in the learned interatomic potential that was used for the structure search.

Total scattering and X-ray absorption fine structure see distances between atoms, blurred by vibration. Neighbours tend to move together, so the blur is less than their separate motions would give. For two atoms joined by the unit vector d, the mean square relative displacement is σ² = d·U₁·d + d·U₂·d − 2⟨(d·u₁)(d·u₂)⟩, where U is an atom's own mean square displacement and the last term is summed over all the phonons with their phases.

### Polymorph S5

The phonons are the learned potential's, from a supercell of 3500 atoms and a mesh of 12×6×4 wave vectors. Distances are those of its static structure, with no thermal expansion.

#### Near contacts

Each row is a set of contacts that symmetry makes equal, in the first shell of its two elements. Two elements are listed if their shortest distance is within 1.25 times the larger of their nearest-neighbour distances. A shell ends at the widest gap in their distances that begins within 1.35 times the shortest. σ² is in Å². The last column is the share of the two atoms' separate motion at 300 K that their moving together removes.

| Pair | Length (Å) | In the primitive cell | σ² at 20 K | σ² at 100 K | σ² at 200 K | σ² at 300 K | σ² at 450 K | σ² at 600 K | Correlation |
| --- | --- | --- | --- | --- | --- | --- | --- | --- | --- |
| V–O | 1.663 | 2 | 0.0015 | 0.0015 | 0.0016 | 0.0016 | 0.0018 | 0.0020 | 83% |
| V–O | 1.674 | 2 | 0.0016 | 0.0016 | 0.0016 | 0.0017 | 0.0019 | 0.0022 | 84% |
| V–O | 1.691 | 2 | 0.0017 | 0.0017 | 0.0018 | 0.0019 | 0.0022 | 0.0025 | 85% |
| V–O | 1.707 | 2 | 0.0018 | 0.0018 | 0.0018 | 0.0019 | 0.0022 | 0.0025 | 80% |
| V–O | 1.720 | 2 | 0.0018 | 0.0018 | 0.0018 | 0.0019 | 0.0022 | 0.0026 | 78% |
| V–O | 1.725 | 2 | 0.0018 | 0.0018 | 0.0019 | 0.0020 | 0.0023 | 0.0027 | 78% |
| V–O | 1.727 | 2 | 0.0018 | 0.0019 | 0.0020 | 0.0021 | 0.0025 | 0.0030 | 78% |
| V–O | 1.728 | 2 | 0.0018 | 0.0018 | 0.0019 | 0.0020 | 0.0023 | 0.0027 | 80% |
| V–O | 1.729 | 2 | 0.0018 | 0.0018 | 0.0019 | 0.0020 | 0.0022 | 0.0026 | 78% |
| V–O | 1.732 | 2 | 0.0018 | 0.0018 | 0.0019 | 0.0020 | 0.0022 | 0.0026 | 79% |
| V–O | 1.735 | 2 | 0.0019 | 0.0019 | 0.0020 | 0.0022 | 0.0026 | 0.0030 | 78% |
| V–O | 1.738 | 2 | 0.0019 | 0.0019 | 0.0019 | 0.0021 | 0.0024 | 0.0028 | 78% |
| V–O | 1.745 | 2 | 0.0018 | 0.0018 | 0.0019 | 0.0020 | 0.0023 | 0.0027 | 80% |
| V–O | 1.747 | 2 | 0.0019 | 0.0019 | 0.0019 | 0.0021 | 0.0024 | 0.0028 | 79% |
| V–O | 1.759 | 2 | 0.0019 | 0.0019 | 0.0020 | 0.0021 | 0.0024 | 0.0028 | 79% |
| V–O | 1.760 | 2 | 0.0019 | 0.0019 | 0.0020 | 0.0021 | 0.0025 | 0.0029 | 81% |
| Cu–O | 1.871 | 2 | 0.0023 | 0.0023 | 0.0026 | 0.0030 | 0.0038 | 0.0048 | 68% |
| Cu–O | 1.899 | 2 | 0.0026 | 0.0026 | 0.0029 | 0.0033 | 0.0042 | 0.0053 | 66% |
| Cu–O | 1.900 | 2 | 0.0027 | 0.0027 | 0.0029 | 0.0034 | 0.0043 | 0.0054 | 69% |
| Cu–O | 1.913 | 2 | 0.0026 | 0.0027 | 0.0029 | 0.0034 | 0.0044 | 0.0055 | 65% |
| Cu–O | 1.919 | 2 | 0.0027 | 0.0028 | 0.0032 | 0.0038 | 0.0049 | 0.0062 | 69% |
| Cu–O | 1.928 | 2 | 0.0027 | 0.0028 | 0.0031 | 0.0037 | 0.0048 | 0.0061 | 63% |
| Cu–O | 1.963 | 2 | 0.0030 | 0.0031 | 0.0037 | 0.0045 | 0.0060 | 0.0076 | 60% |
| Cu–O | 1.980 | 2 | 0.0031 | 0.0032 | 0.0039 | 0.0048 | 0.0065 | 0.0082 | 54% |
| Cu–O | 2.013 | 2 | 0.0038 | 0.0044 | 0.0059 | 0.0077 | 0.0108 | 0.0140 | 46% |
| Cu–O | 2.035 | 2 | 0.0042 | 0.0046 | 0.0060 | 0.0079 | 0.0111 | 0.0144 | 45% |
| Cu–O | 2.049 | 2 | 0.0037 | 0.0042 | 0.0056 | 0.0074 | 0.0104 | 0.0135 | 43% |
| Cu–O | 2.060 | 2 | 0.0045 | 0.0056 | 0.0082 | 0.0112 | 0.0160 | 0.0209 | 26% |
| Cu–O | 2.116 | 2 | 0.0058 | 0.0082 | 0.0132 | 0.0186 | 0.0271 | 0.0358 | 10% |
| Cu–O | 2.408 | 2 | 0.0066 | 0.0103 | 0.0176 | 0.0253 | 0.0372 | 0.0492 | −14% |
| Y–O | 2.292 | 2 | 0.0030 | 0.0032 | 0.0038 | 0.0048 | 0.0065 | 0.0083 | 48% |
| Y–O | 2.303 | 2 | 0.0030 | 0.0032 | 0.0039 | 0.0049 | 0.0066 | 0.0085 | 50% |
| Y–O | 2.305 | 2 | 0.0030 | 0.0032 | 0.0040 | 0.0050 | 0.0069 | 0.0088 | 49% |
| Y–O | 2.322 | 2 | 0.0034 | 0.0036 | 0.0044 | 0.0056 | 0.0076 | 0.0098 | 46% |
| Y–O | 2.328 | 2 | 0.0032 | 0.0034 | 0.0043 | 0.0055 | 0.0076 | 0.0097 | 43% |
| Y–O | 2.337 | 2 | 0.0035 | 0.0037 | 0.0046 | 0.0059 | 0.0081 | 0.0105 | 44% |
| Y–O | 2.338 | 2 | 0.0034 | 0.0037 | 0.0046 | 0.0059 | 0.0081 | 0.0104 | 46% |
| Y–O | 2.348 | 2 | 0.0035 | 0.0038 | 0.0048 | 0.0061 | 0.0084 | 0.0109 | 41% |
| Y–O | 2.348 | 2 | 0.0035 | 0.0037 | 0.0047 | 0.0061 | 0.0084 | 0.0109 | 41% |
| Y–O | 2.365 | 2 | 0.0035 | 0.0037 | 0.0049 | 0.0063 | 0.0087 | 0.0113 | 36% |
| Y–O | 2.372 | 2 | 0.0040 | 0.0043 | 0.0057 | 0.0076 | 0.0106 | 0.0138 | 42% |
| Y–O | 2.379 | 2 | 0.0039 | 0.0042 | 0.0054 | 0.0071 | 0.0098 | 0.0127 | 42% |
| Y–O | 2.390 | 2 | 0.0037 | 0.0041 | 0.0054 | 0.0071 | 0.0098 | 0.0128 | 35% |
| Y–O | 2.393 | 2 | 0.0040 | 0.0043 | 0.0057 | 0.0075 | 0.0105 | 0.0136 | 37% |
| Y–O | 2.402 | 2 | 0.0037 | 0.0041 | 0.0054 | 0.0071 | 0.0100 | 0.0129 | 32% |
| Y–O | 2.406 | 2 | 0.0036 | 0.0040 | 0.0053 | 0.0070 | 0.0097 | 0.0126 | 30% |

Where a shell is narrow, a measurement sees its thermal σ² and the static variance of its lengths added together. By kind, and split at any gap of over 0.2 Å, these are:

| Pair | Contacts in the primitive cell | Mean length (Å) | Static variance (Å²) | Thermal σ² at 20 K (Å²) | At 300 K | Range of lengths (Å) | Range of σ² at 300 K |
| --- | --- | --- | --- | --- | --- | --- | --- |
| V–O | 32 | 1.724 | 0.0007 | 0.0018 | 0.0020 | 1.663 to 1.760 | 0.0016 to 0.0022 |
| Cu–O from 1.87 Å | 26 | 1.973 | 0.0053 | 0.0034 | 0.0064 | 1.871 to 2.116 | 0.0030 to 0.0186 |
| Cu–O from 2.41 Å | 2 | 2.408 | 0.0000 | 0.0066 | 0.0253 | 2.408 to 2.408 | 0.0253 to 0.0253 |
| Y–O | 32 | 2.352 | 0.0012 | 0.0035 | 0.0062 | 2.292 to 2.406 | 0.0048 to 0.0076 |

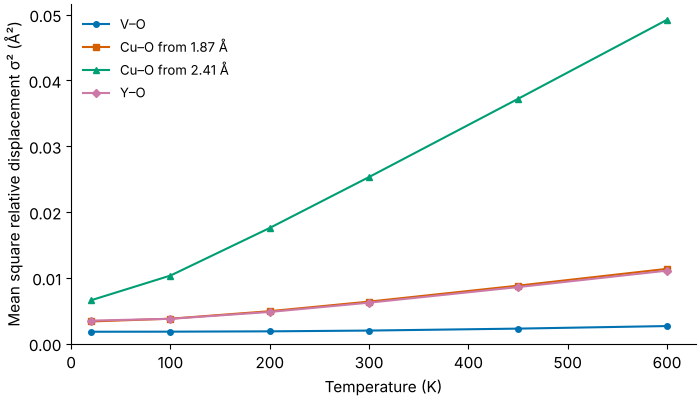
The mean σ² of each kind of near contact in S5. A stiff bond has a small value that rises slowly.

#### Pair distribution

Every pair within 13.5 Å adds a Gaussian of variance σ² at its distance. With ρᵢⱼ(r) the pairs of two elements per Å and per atom, each counted from both of its atoms, ρ the atoms per Å³ and w an element's weight, G(r) = Σ wᵢ·wⱼ·ρᵢⱼ(r)/(⟨w⟩²·r) − 4πr·ρ. Here ρ = 1/11.629. For X-rays w is taken as the atomic number, and for neutrons it is the natural element's scattering length in pymatgen's table. That length is negative for V, whose pairs with the other elements give negative peaks. At 300 K, in 1/Å²:

| r (Å) | X-rays | neutrons |
| --- | --- | --- |
| 1.20 | −1.30 | −1.30 |
| 1.30 | −1.40 | −1.40 |
| 1.40 | −1.51 | −1.51 |
| 1.50 | −1.62 | −1.62 |
| 1.60 | −1.43 | −1.76 |
| 1.70 | 2.10 | −2.24 |
| 1.80 | −0.02 | −1.33 |
| 1.90 | 0.10 | 1.57 |
| 2.00 | −0.58 | 0.52 |
| 2.10 | −1.52 | −1.01 |
| 2.20 | −1.37 | −0.99 |
| 2.30 | 0.58 | 1.45 |
| 2.40 | 0.16 | 0.96 |
| 2.50 | −1.81 | −1.28 |
| 2.60 | −2.16 | −0.52 |
| 2.70 | −1.24 | 3.02 |
| 2.80 | −0.30 | 4.93 |
| 2.90 | −0.23 | 3.06 |
| 3.00 | −0.46 | 0.25 |
| 3.10 | −0.68 | −1.17 |
| 3.20 | −0.02 | −1.37 |
| 3.30 | 0.27 | −1.35 |
| 3.40 | −0.20 | −1.46 |
| 3.50 | 1.10 | −1.29 |
| 3.60 | 3.69 | −0.72 |
| 3.70 | 6.46 | −0.02 |
| 3.80 | 4.54 | −0.13 |
| 3.90 | 0.97 | −0.96 |
| 4.00 | −1.15 | −1.78 |
| 4.10 | −1.81 | −1.62 |
| 4.20 | −1.43 | −0.61 |
| 4.30 | −0.80 | 0.19 |
| 4.40 | −0.51 | 0.66 |
| 4.50 | −0.67 | 1.08 |
| 4.60 | −0.74 | 1.36 |
| 4.70 | −0.92 | 0.90 |
| 4.80 | −0.95 | 0.52 |
| 4.90 | −0.52 | 0.96 |
| 5.00 | 0.47 | 1.94 |
| 5.10 | 1.05 | 2.26 |
| 5.20 | −0.17 | 1.12 |
| 5.30 | −1.42 | −0.29 |
| 5.40 | −1.44 | −0.88 |
| 5.50 | −1.48 | −1.23 |
| 5.60 | −1.61 | −1.48 |
| 5.70 | −1.04 | −1.60 |
| 5.80 | −0.53 | −1.38 |
| 5.90 | −0.65 | −0.98 |
| 6.00 | −0.82 | −0.91 |
| 6.10 | 0.05 | −0.69 |
| 6.20 | 1.45 | −0.08 |
| 6.30 | 2.59 | 0.55 |
| 6.40 | 3.06 | 0.99 |
| 6.50 | 3.60 | 1.85 |
| 6.60 | 2.88 | 1.85 |
| 6.70 | 0.51 | 0.57 |
| 6.80 | −0.93 | −0.27 |
| 6.90 | −1.15 | −0.14 |
| 7.00 | −1.25 | 0.18 |
| 7.10 | −1.41 | 0.01 |
| 7.20 | −0.86 | −0.09 |
| 7.30 | 0.71 | 0.43 |
| 7.40 | 1.42 | 0.51 |
| 7.50 | 0.75 | −0.12 |
| 7.60 | −0.43 | −0.43 |
| 7.70 | −1.35 | −0.11 |
| 7.80 | −1.35 | 0.46 |
| 7.90 | −0.72 | 0.36 |
| 8.00 | 0.20 | −0.31 |

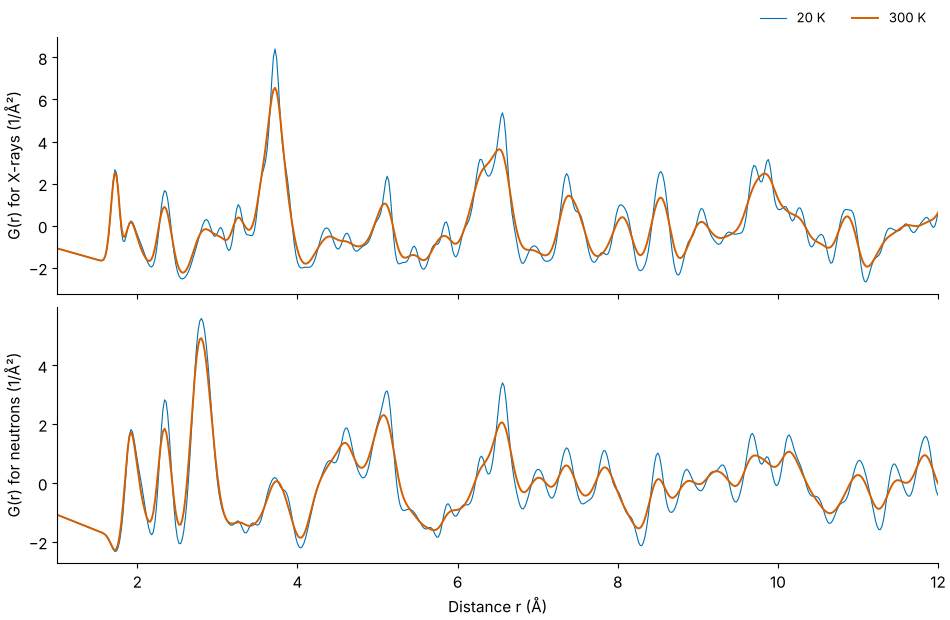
The reduced pair distribution function of S5 at 20 and 300 K, weighted for X-rays and for neutrons. The peaks' widths come from harmonic vibration alone, with no instrument's blur.

#### Kinetic energies and isotopes

An atom's kinetic energy K is half of its share of every mode's energy, and its mean force constant is its mass times its mean square angular frequency. K exceeds the classical 3kT/2 by an amount that, when hot, goes as the force constant over the mass, so among one element's sites the stiffest draws the heavy isotopes most. Modes too soft to count elsewhere are given their classical energy here. For a nominal isotope one unit heavier than the element's mean mass m, whether or not it has one, ln β = (K/kT − 3/2)/(m + 1), to first order in the mass. For the first site below at 300 K that is (56.643/25.852 − 1.5)/(16.00 + 1) = 40.65×10⁻³. Between two phases at equilibrium the difference of their 1000 ln β is the vibrational part of the fractionation, per thousand. In the heaviest elements the nucleus's size matters more.

| Element | Atoms | Nearest neighbour (Å) | K at 20 K (meV) | K at 300 K | K at 600 K | Force constant (N/m) | 1000 ln β at 300 K | At 600 K |
| --- | --- | --- | --- | --- | --- | --- | --- | --- |
| O | 2 | 1.663 | 41.454 | 56.643 | 87.928 | 281 | 40.65 | 11.80 |
| O | 2 | 1.674 | 41.493 | 56.052 | 87.397 | 264 | 39.31 | 11.20 |
| O | 2 | 1.728 | 40.622 | 54.266 | 86.154 | 228 | 35.24 | 9.78 |
| O | 2 | 1.729 | 40.754 | 54.435 | 86.271 | 231 | 35.63 | 9.92 |
| O | 2 | 1.727 | 41.368 | 55.229 | 86.748 | 244 | 37.43 | 10.46 |
| O | 2 | 1.760 | 44.447 | 56.529 | 87.378 | 259 | 40.39 | 11.18 |
| O | 2 | 1.745 | 44.539 | 56.829 | 87.597 | 266 | 41.07 | 11.42 |
| O | 2 | 1.735 | 39.259 | 53.696 | 85.820 | 218 | 33.95 | 9.40 |
| O | 2 | 1.738 | 40.036 | 53.817 | 85.876 | 220 | 34.22 | 9.47 |
| O | 2 | 1.725 | 40.200 | 54.142 | 86.113 | 227 | 34.96 | 9.74 |
| O | 2 | 1.691 | 38.717 | 53.825 | 86.031 | 226 | 34.24 | 9.64 |
| O | 2 | 1.720 | 42.060 | 55.340 | 86.811 | 246 | 37.69 | 10.53 |
| O | 2 | 1.732 | 41.726 | 55.034 | 86.605 | 240 | 36.99 | 10.30 |
| O | 2 | 1.759 | 40.264 | 54.012 | 85.978 | 222 | 34.67 | 9.58 |
| O | 2 | 1.707 | 41.965 | 55.451 | 86.907 | 249 | 37.94 | 10.64 |
| O | 2 | 1.747 | 42.849 | 55.527 | 86.821 | 245 | 38.11 | 10.54 |
| V | 2 | 1.663 | 37.983 | 53.912 | 86.099 | 726 | 11.27 | 3.18 |
| V | 2 | 1.691 | 37.226 | 53.644 | 85.936 | 711 | 11.07 | 3.12 |
| V | 2 | 1.707 | 37.921 | 53.993 | 86.157 | 730 | 11.33 | 3.20 |
| V | 2 | 1.674 | 37.928 | 54.057 | 86.212 | 736 | 11.38 | 3.22 |
| Cu | 2 | 1.963 | 15.500 | 41.365 | 78.886 | 135 | 1.55 | 0.40 |
| Cu | 1 | 1.913 | 19.767 | 43.138 | 79.832 | 233 | 2.61 | 0.68 |
| Cu | 2 | 1.871 | 17.219 | 42.285 | 79.386 | 187 | 2.10 | 0.55 |
| Cu | 1 | 1.900 | 19.887 | 43.303 | 79.926 | 243 | 2.71 | 0.71 |
| Y | 2 | 2.305 | 16.689 | 41.536 | 78.970 | 201 | 1.19 | 0.30 |
| Y | 2 | 2.292 | 16.988 | 41.641 | 79.025 | 209 | 1.23 | 0.32 |

### Limits

As a test, six supercells were drawn from the harmonic phonons' own distribution of displacements, with zero-point motion. This is the rms force that the harmonic constants miss in them, as a share of the whole, at the first of 100, 300 and 600 K where it passes 40%. The test's supercell is smaller than the phonons', and has harmonic constants of its own. A large share need not shift an element's mean frequency much.

| T (K) | All atoms of S5 | O | V | Cu | Y |
| --- | --- | --- | --- | --- | --- |
| 600 | 34% | 34% | 27% | 56% | 30% |

The motion is harmonic, so the peaks are symmetric. These values have no error bar of their own. The potential has no spins, so magnetic order, its heat capacity and its coupling to the lattice are left out. For Cu in S5 56% of the rms force isn't harmonic at 600 K, so that element's motion is rough from there. No separate long-range electric term is added to the phonons, so the splitting of longitudinal from transverse optical modes is missing at Γ and rough near it.

## Optical properties of Y2V4Cu3O16 in polymorph S5

It is one ordered structure, in space group P-1.

#### Set-up

The cell has 50 atoms, and these vectors in Å, which fix the axes x, y and z and all fractional coordinates: a₁ = (5.1172, -0.0030, 0.0060); a₂ = (1.6704, 9.7334, 0.0283); a₃ = (0.1776, 3.0496, 11.6025). The ground state is that of r²SCAN+rVV10 in VASP, at 600 eV on a 4×2×2 mesh, with 454 valence electrons. A Hubbard U − J of 3.6 eV on the d shell of Cu is added, as calculated in VASP for this composition, chosen within the range tried to match HSE06's moment, and the structure is kept as it was relaxed, without a U and with the relaxation's own spins. The spins are in the lowest collinear order that was found for a cell of 50 atoms, with opposed sublattices.

```
       N       E                     dE             d eps       ncg     rms          rms(c)
DAV:   1     0.155489197764E+05    0.15549E+05   -0.20263E+05 15018   0.310E+03
DAV:   2     0.385720819778E+04   -0.11692E+05   -0.11169E+05 15760   0.139E+03
DAV:   3     0.450018306797E+03   -0.34072E+04   -0.31973E+04 22688   0.963E+02
DAV:   4    -0.475428520643E+03   -0.92545E+03   -0.80804E+03 25932   0.628E+02
DAV:   5    -0.782303024433E+03   -0.30687E+03   -0.28664E+03 26192   0.422E+02
DAV:   6    -0.848542501278E+03   -0.66239E+02   -0.65203E+02 26112   0.233E+02    0.102E+02
DAV:   7    -0.585092338866E+03    0.26345E+03   -0.23041E+02 24848   0.188E+02    0.700E+01
DAV:   8    -0.598386190862E+03   -0.13294E+02   -0.36363E+02 25344   0.156E+02    0.754E+01
DAV:   9    -0.588996920474E+03    0.93893E+01   -0.80644E+01 24504   0.103E+02    0.661E+01
DAV:  10    -0.592924148398E+03   -0.39272E+01   -0.14302E+01 25528   0.302E+01    0.665E+01
DAV:  11    -0.577020910073E+03    0.15903E+02   -0.81922E+01 24176   0.153E+02    0.303E+01
DAV:  12    -0.575390976783E+03    0.16299E+01   -0.20656E+01 25568   0.385E+01    0.243E+01
DAV:  13    -0.571708720953E+03    0.36823E+01   -0.32988E+00 24416   0.223E+01    0.156E+01
DAV:  14    -0.571792492466E+03   -0.83772E-01   -0.97000E-01 21064   0.129E+01    0.154E+01
DAV:  15    -0.572674329366E+03   -0.88184E+00   -0.49769E-01 22656   0.164E+01    0.149E+01
DAV:  16    -0.571918817067E+03    0.75551E+00   -0.20401E+00 21760   0.234E+01    0.962E+00
DAV:  17    -0.571265650138E+03    0.65317E+00   -0.17897E+00 24928   0.123E+01    0.730E+00
DAV:  18    -0.571295676087E+03   -0.30026E-01   -0.36530E-01 25448   0.615E+00    0.726E+00
DAV:  19    -0.571091171567E+03    0.20450E+00   -0.69339E-01 24248   0.174E+01    0.727E+00
DAV:  20    -0.570899835018E+03    0.19134E+00   -0.32726E-01 23720   0.864E+00    0.517E+00
DAV:  21    -0.570803231349E+03    0.96604E-01   -0.22345E-01 24112   0.396E+00    0.292E+00
DAV:  22    -0.570839217014E+03   -0.35986E-01   -0.49021E-02 22520   0.492E+00    0.365E+00
DAV:  23    -0.570799839632E+03    0.39377E-01   -0.46463E-02 20664   0.364E+00    0.269E+00
DAV:  24    -0.570759030069E+03    0.40810E-01   -0.15058E-01 23664   0.528E+00    0.812E-01
DAV:  25    -0.570764503153E+03   -0.54731E-02   -0.22976E-02 23648   0.167E+00    0.901E-01
DAV:  26    -0.570756593848E+03    0.79093E-02   -0.19845E-02 21616   0.226E+00    0.275E-01
DAV:  27    -0.570757119894E+03   -0.52605E-03   -0.13113E-02 25536   0.978E-01    0.235E-01
DAV:  28    -0.570757920852E+03   -0.80096E-03   -0.36638E-03 21736   0.930E-01    0.167E-01
DAV:  29    -0.570757966718E+03   -0.45866E-04   -0.74806E-04 23280   0.264E-01    0.165E-01
DAV:  30    -0.570757686776E+03    0.27994E-03   -0.31607E-04 18968   0.300E-01    0.890E-02
DAV:  31    -0.570757466383E+03    0.22039E-03   -0.27726E-04 15880   0.315E-01    0.378E-02
DAV:  32    -0.570757504275E+03   -0.37892E-04   -0.47881E-05 11840   0.144E-01    0.276E-02
DAV:  33    -0.570757509972E+03   -0.56971E-05   -0.44922E-05 11448   0.647E-02
   1 F= -.57075751E+03 E0= -.57075751E+03  d E =-.487238E-14  mag=     4.0000
```

Its density was then held while many empty bands were found on other meshes. ε₂ is the sum of the squared dipoles of all the vertical transitions at each energy, broadened by Gaussians of 0.1 eV, since tetrahedra need too much memory in so large a cell. This treats electrons and holes as independent, so it has no excitons, no local fields and no transitions that need a phonon. These are the optical run's main settings.

```
ENCUT = 600
NBANDS = 399
ISMEAR = 0
SIGMA = 0.1
ISPIN = 2
LDAU = True
LDAUL = -1 -1 2 -1
LDAUU = 0.0 0.0 3.6 0.0
METAGGA = R2SCAN
LUSE_VDW = True
BPARAM = 11.95
CPARAM = 0.0093
ICHARG = 11
LOPTICS = True
OMEGAMAX = 120
NEDOS = 12001
CSHIFT = 1e-06
```

#### Convergence

On the 2×1×1 mesh VASP's real part begins with the static tensor:

```
  frequency dependent      REAL DIELECTRIC FUNCTION (independent particle, no local field effects) density-density
     E(ev)        X           Y           Z
    0.000000    5.215026    5.448303    5.023996
```

On the 3×2×2 mesh VASP's real part begins with the static tensor:

```
  frequency dependent      REAL DIELECTRIC FUNCTION (independent particle, no local field effects) density-density
     E(ev)        X           Y           Z
    0.000000    5.244318    5.437028    5.019485
```

| Mesh | Distinct points | Bands | Complete to (eV) | Least direct gap (eV) | ε₁(0) along x | Along y | Along z | Mean |
| --- | --- | --- | --- | --- | --- | --- | --- | --- |
| 2×1×1 | 2 | 400 | 22.41 | 2.256 | 5.214 | 5.448 | 5.023 | 5.228 |
| 3×2×2 | 8 | 400 | 22.36 | 2.241 | 5.244 | 5.436 | 5.019 | 5.233 |

A run is complete up to its top band's lowest level, measured from the valence top. VASP rounds the number of bands up to suit its processors, so two meshes can have unlike numbers. The finer mesh is the one used from here on. As a check, the static limit was also summed directly from the dipoles at the mesh's points, as ε = 1 + (8π e²/V) Σ w r²/ΔE, where r² is the squared dipole as a mean over x, y and z, with e² = 14.400 eV Å, V = 577.53 Å³ and w each point's weight with its spins. That gives 5.233, against 5.234 from VASP. Up to 20 eV, where both runs are complete, this sum is 4.991 on the coarser mesh and 4.995 on the finer. The table shows how this sum and the oscillator strengths build up with the transitions' energy.

| Up to (eV) | ε₁(0) so far | Electrons' worth of strength |
| --- | --- | --- |
| 3 | 1.104 | 0.33 |
| 4 | 1.620 | 3.17 |
| 5 | 2.314 | 8.98 |
| 6 | 2.912 | 16.60 |
| 7 | 3.409 | 25.38 |
| 8 | 3.850 | 35.70 |
| 9 | 4.119 | 43.76 |
| 10 | 4.312 | 51.01 |
| 12 | 4.557 | 63.31 |
| 14 | 4.712 | 74.11 |
| 16 | 4.814 | 83.74 |
| 18 | 4.910 | 95.29 |
| 20 | 4.995 | 108.16 |
| 22 | 5.071 | 122.18 |
| 24 | 5.118 | 132.55 |
| 26 | 5.144 | 139.19 |
| 28 | 5.159 | 143.73 |
| 30 | 5.181 | 151.80 |
| all | 5.233 | 187.03 |

A complete set of bands would give about the cell's 454 electrons, so 267 are missing, all in transitions above 22.36 eV. One electron's strength at the energy ΔE adds (4π e² ħ²/mV)/ΔE² = 2.39 eV²/ΔE² to the static permittivity. So the permittivity here is too low, by at most 267 × 2.39/22.36² = 1.27, and by less as far as those transitions lie higher.

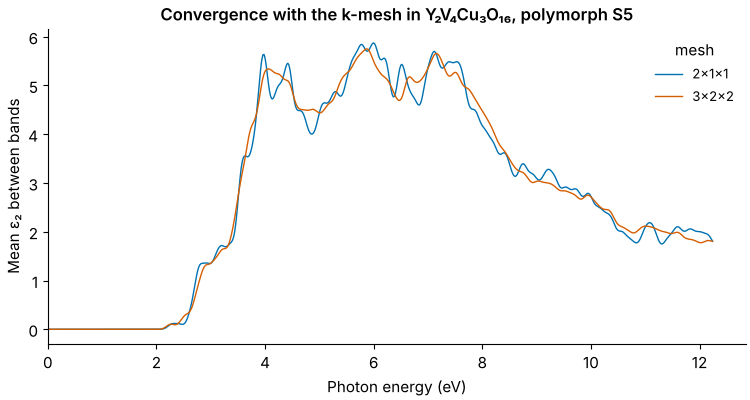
The mean ε₂ of transitions between bands on each k-mesh, as calculated, with no shift and no further smoothing.

#### The gap

The band edges were sought on the finer mesh and in a further run at the held density, at Γ and at the points where the band edges lay without a U. These are VASP's levels in eV round the gap, where the edges and the least direct gap lie.

```
 spin component 1
 k-point     3 :       0.0000    0.5000    0.0000
  band No.  band energies     occupation
    228       3.0228      1.00000
    229       3.5455      1.00000
    230       5.8485      0.00000
    231       6.2103      0.00000
 spin component 2
 k-point     3 :       0.0000    0.5000    0.0000
  band No.  band energies     occupation
    224       3.0045      1.00000
    225       3.3245      1.00000
    226       5.5689      0.00000
    227       5.6663      0.00000
 spin component 2
 k-point     1 :       0.0000    0.5000    0.5000
  band No.  band energies     occupation
    224       3.0107      1.00000
    225       3.3402      1.00000
    226       5.5810      0.00000
    227       5.6922      0.00000
```

So r²SCAN+rVV10+U has the valence top at (0, 0.5, 0), spin 1 and the conduction bottom at (0, 0.5, 0), spin 2, and its gap is 5.5689 − 3.5455 = 2.023 eV. The least direct gap is 2.241 eV, at (0, 0.5, 0.5), spin 2.

A semilocal functional tends to make gaps too narrow, so the levels were calculated again in the hybrid HSE06, with no U. A gap needs fewer k-points than a spectrum does. It was run at 500 eV on a 3×2×1 mesh, with the points where the band edges lay without a U added at no weight where the mesh lacks them. r²SCAN+U was run first with the same settings and no rVV10, to give the starting orbitals and a gap to compare with.

```
 spin component 1
 k-point     1 :       0.0000    0.0000    0.0000
  band No.  band energies     occupation
    228       2.9400      1.00000
    229       3.5485      1.00000
    230       5.7975      0.00000
    231       6.2528      0.00000
 k-point     2 :       0.3333    0.0000    0.0000
  band No.  band energies     occupation
    228       2.9412      1.00000
    229       3.2640      1.00000
    230       5.8694      0.00000
    231       6.3476      0.00000
 k-point     3 :       0.0000    0.5000    0.0000
  band No.  band energies     occupation
    228       3.0373      1.00000
    229       3.5607      1.00000
    230       5.8559      0.00000
    231       6.2280      0.00000
 k-point     4 :       0.3333    0.5000    0.0000
  band No.  band energies     occupation
    228       3.0188      1.00000
    229       3.2691      1.00000
    230       5.8555      0.00000
    231       6.3623      0.00000
 k-point     5 :       0.0000    0.3333    0.5000
  band No.  band energies     occupation
    228       2.9941      1.00000
    229       3.5548      1.00000
    230       5.8415      0.00000
    231       6.2454      0.00000
 spin component 2
 k-point     1 :       0.0000    0.0000    0.0000
  band No.  band energies     occupation
    224       2.9969      1.00000
    225       3.3360      1.00000
    226       5.6038      0.00000
    227       5.6404      0.00000
 k-point     2 :       0.3333    0.0000    0.0000
  band No.  band energies     occupation
    224       2.9304      1.00000
    225       3.1555      1.00000
    226       5.6380      0.00000
    227       5.6639      0.00000
 k-point     3 :       0.0000    0.5000    0.0000
  band No.  band energies     occupation
    224       3.0200      1.00000
    225       3.3377      1.00000
    226       5.5780      0.00000
    227       5.6741      0.00000
 k-point     4 :       0.3333    0.5000    0.0000
  band No.  band energies     occupation
    224       2.9471      1.00000
    225       3.1491      1.00000
    226       5.6413      0.00000
    227       5.6748      0.00000
 k-point     5 :       0.0000    0.3333    0.5000
  band No.  band energies     occupation
    224       3.0234      1.00000
    225       3.3479      1.00000
    226       5.5950      0.00000
    227       5.6899      0.00000
```

Its gap is 5.5780 − 3.5607 = 2.017 eV, and its least direct gap among these few points 2.240 eV. The hybrid then took these settings and cycles.

```
ENCUT = 500
NBANDS = 272
ISPIN = 2
GGA = PE
LHFCALC = True
HFSCREEN = 0.20787
PRECFOCK = Fast
```

```
       N       E                     dE             d eps       ncg     rms          rms(c)
DAV:   1    -0.495024759838E+03   -0.49502E+03   -0.77719E+00 10048   0.332E+01    0.619E+00
DAV:   2    -0.494553017729E+03    0.47174E+00   -0.99461E-01 10016   0.114E+01    0.313E+00
DAV:   3    -0.494643378443E+03   -0.90361E-01   -0.35472E-01 10368   0.657E+00    0.304E+00
DAV:   4    -0.494610629349E+03    0.32749E-01   -0.56051E-02  9680   0.326E+00    0.207E+00
DAV:   5    -0.494612627867E+03   -0.19985E-02   -0.36345E-02  9136   0.149E+00    0.137E+00
DAV:   6    -0.494610619220E+03    0.20086E-02   -0.24416E-03  4448   0.105E+00    0.100E+00
DAV:   7    -0.494609911970E+03    0.70725E-03   -0.21665E-03  4416   0.664E-01    0.746E-01
DAV:   8    -0.494609631041E+03    0.28093E-03   -0.12858E-03  3248   0.453E-01
   1 F= -.49460963E+03 E0= -.49460963E+03  d E =-.364884E-23  mag=     4.0000
```

These are its levels at every point that was run.

```
 spin component 1
 k-point     1 :       0.0000    0.0000    0.0000
  band No.  band energies     occupation
    228       2.3159      1.00000
    229       2.9746      1.00000
    230       6.2298      0.00000
    231       6.7596      0.00000
 k-point     2 :       0.3333    0.0000    0.0000
  band No.  band energies     occupation
    228       2.3041      1.00000
    229       2.6831      1.00000
    230       6.3061      0.00000
    231       6.8573      0.00000
 k-point     3 :       0.0000    0.5000    0.0000
  band No.  band energies     occupation
    228       2.3986      1.00000
    229       2.9843      1.00000
    230       6.2908      0.00000
    231       6.7343      0.00000
 k-point     4 :       0.3333    0.5000    0.0000
  band No.  band energies     occupation
    228       2.3914      1.00000
    229       2.6920      1.00000
    230       6.2915      0.00000
    231       6.8716      0.00000
 k-point     5 :       0.0000    0.3333    0.5000
  band No.  band energies     occupation
    228       2.3653      1.00000
    229       2.9799      1.00000
    230       6.2756      0.00000
    231       6.7535      0.00000
 spin component 2
 k-point     1 :       0.0000    0.0000    0.0000
  band No.  band energies     occupation
    224       2.3409      1.00000
    225       2.7751      1.00000
    226       5.9321      0.00000
    227       5.9757      0.00000
 k-point     2 :       0.3333    0.0000    0.0000
  band No.  band energies     occupation
    224       2.2811      1.00000
    225       2.5832      1.00000
    226       5.9723      0.00000
    227       5.9847      0.00000
 k-point     3 :       0.0000    0.5000    0.0000
  band No.  band energies     occupation
    224       2.3491      1.00000
    225       2.7771      1.00000
    226       5.9047      0.00000
    227       6.0199      0.00000
 k-point     4 :       0.3333    0.5000    0.0000
  band No.  band energies     occupation
    224       2.3073      1.00000
    225       2.5779      1.00000
    226       5.9669      0.00000
    227       5.9999      0.00000
 k-point     5 :       0.0000    0.3333    0.5000
  band No.  band energies     occupation
    224       2.3695      1.00000
    225       2.7874      1.00000
    226       5.9195      0.00000
    227       6.0365      0.00000
```

The valence top lies at (0, 0.5, 0) in spin 1 and the conduction bottom at (0, 0.5, 0) in spin 2, so the gap is 5.9047 − 2.9843 = 2.920 eV. Among these points the least direct gap is 3.128 eV, at (0, 0.5, 0). At the same settings the hybrid thus changes the gap by +0.903 eV. Those settings, with no rVV10, a lower cutoff and fewer points, take the gap from r²SCAN+rVV10+U's 2.023 to 2.017 eV, which no error bar here covers. Against the gap of the spectrum's own bands, HSE06's lies 2.9204 − 2.0234 = 0.8970 eV higher. Moving all their empty levels up by that puts their least direct gap at 2.241 + 0.897 = 3.14 eV.

These are the gaps within each spin, from the levels of those two runs.

| Spin | r²SCAN+U (eV) | HSE06 (eV) | Change |
| --- | --- | --- | --- |
| 1 | 2.237 | 3.246 | +1.009 |
| 2 | 2.230 | 3.117 | +0.887 |

For an error bar both were run again on a 2×1×1 mesh. First r²SCAN+U, then HSE06:

```
 spin component 1
 k-point     3 :       0.0000    0.3333    0.5000
  band No.  band energies     occupation
    228       2.9932      1.00000
    229       3.5530      1.00000
    230       5.8431      0.00000
    231       6.2487      0.00000
 spin component 2
 k-point     3 :       0.0000    0.3333    0.5000
  band No.  band energies     occupation
    224       3.0221      1.00000
    225       3.3478      1.00000
    226       5.5941      0.00000
    227       5.6885      0.00000
```

```
 spin component 1
 k-point     3 :       0.0000    0.3333    0.5000
  band No.  band energies     occupation
    228       2.3640      1.00000
    229       2.9792      1.00000
    230       6.2749      0.00000
    231       6.7573      0.00000
 spin component 2
 k-point     3 :       0.0000    0.3333    0.5000
  band No.  band energies     occupation
    224       2.3676      1.00000
    225       2.7867      1.00000
    226       5.9195      0.00000
    227       6.0378      0.00000
```

Here the gaps are 5.5941 − 3.5530 = 2.041 eV and 5.9195 − 2.9792 = 2.940 eV, so the hybrid's change is +0.899 eV. HSE06's gaps on the two meshes differ by |2.9204 − 2.9403| = 0.0199 eV.

Spin–orbit coupling was left out, since without a U no p, d or f shell of arsenic or a heavier element makes up 5% of either band edge.

#### Which transitions are allowed

A transition's oscillator strength along an axis is f = ΔE |r|² / (ħ²/2m), with r the dipole between its two states, read from VASP's file WAVEDER. It is added up over degenerate levels, for one spin. ħ²/2m is 3.810 eV Å². Here and below, physical constants are CODATA's. V1 is the highest filled band and C1 the lowest empty one. Here a transition counts as allowed if f reaches 0.05 along some axis, as forbidden if it stays under 0.001, and as weak in between. These are the lowest at the points of the further run, among those from at most the 11 highest filled bands to at most the 7 lowest empty ones, with r²SCAN+rVV10+U's own energies.

At (0, 0.5, 0.5):

| ΔE (eV) | Spin | From | To | r² along x, y, z (Å²) | f along x | f along y | f along z | Kind |
| --- | --- | --- | --- | --- | --- | --- | --- | --- |
| 2.241 | 2 | V1 (O p 63% and Cu d 30%) | C1 (Cu d 55%, V d 30% and O p 10%) | 0.0002, 0.1395, 0.0627 | 0.0001 | 0.0821 | 0.0369 | allowed |
| 2.305 | 1 | V1 (O p 69% and Cu d 20%) | C1 (Cu d 43%, V d 39% and O p 14%) | 0.0000, 0.0287, 0.0000 | 0.0000 | 0.0174 | 0.0000 | weak |
| 2.352 | 2 | V1 (O p 63% and Cu d 30%) | C2 (Cu d 61%, V d 23% and O p 12%) | 0.0000, 0.0000, 0.0000 | 0.0000 | 0.0000 | 0.0000 | forbidden |
| 2.398 | 2 | V1 (O p 63% and Cu d 30%) | C3 (Cu d 61%, V d 23% and O p 11%) | 0.0385, 0.0000, 0.0477 | 0.0242 | 0.0000 | 0.0300 | weak |
| 2.462 | 2 | V1 (O p 63% and Cu d 30%) | C4 (Cu d 56%, V d 26% and O p 13%) | 0.0000, 0.0000, 0.0000 | 0.0000 | 0.0000 | 0.0000 | forbidden |
| 2.529 | 2 | V1 (O p 63% and Cu d 30%) | C5 (Cu d 45%, V d 35% and O p 15%) | 0.0078, 0.0022, 0.0267 | 0.0052 | 0.0015 | 0.0177 | weak |
| 2.570 | 2 | V2 (O p 86%) | C1 (Cu d 55%, V d 30% and O p 10%) | 0.0000, 0.0000, 0.0000 | 0.0000 | 0.0000 | 0.0000 | forbidden |
| 2.605 | 2 | V3 (O p 90%) | C1 (Cu d 55%, V d 30% and O p 10%) | 0.0389, 0.0163, 0.0335 | 0.0266 | 0.0112 | 0.0229 | weak |
| 2.640 | 2 | V4 (O p 68% and Cu d 26%) | C1 (Cu d 55%, V d 30% and O p 10%) | 0.0000, 0.0000, 0.0000 | 0.0000 | 0.0000 | 0.0000 | forbidden |
| 2.681 | 1 | V1 (O p 69% and Cu d 20%) | C2 (V d 81% and O p 12%) | 0.0005, 0.0661, 0.0055 | 0.0003 | 0.0465 | 0.0039 | weak |
| 2.681 | 2 | V2 (O p 86%) | C2 (Cu d 61%, V d 23% and O p 12%) | 0.0027, 0.0000, 0.0107 | 0.0019 | 0.0000 | 0.0076 | weak |
| 2.716 | 2 | V3 (O p 90%) | C2 (Cu d 61%, V d 23% and O p 12%) | 0.0000, 0.0000, 0.0000 | 0.0000 | 0.0000 | 0.0000 | forbidden |

At (0, 0.333, 0.5):

| ΔE (eV) | Spin | From | To | r² along x, y, z (Å²) | f along x | f along y | f along z | Kind |
| --- | --- | --- | --- | --- | --- | --- | --- | --- |
| 2.251 | 2 | V1 (O p 62% and Cu d 30%) | C1 (Cu d 55%, V d 30% and O p 10%) | 0.0002, 0.1187, 0.0628 | 0.0001 | 0.0702 | 0.0371 | allowed |
| 2.294 | 1 | V1 (O p 69% and Cu d 20%) | C1 (Cu d 42%, V d 40% and O p 13%) | 0.0001, 0.0101, 0.0012 | 0.0001 | 0.0061 | 0.0007 | weak |
| 2.347 | 2 | V1 (O p 62% and Cu d 30%) | C2 (Cu d 60%, V d 24% and O p 11%) | 0.0002, 0.0050, 0.0025 | 0.0001 | 0.0031 | 0.0016 | weak |
| 2.399 | 2 | V1 (O p 62% and Cu d 30%) | C3 (Cu d 61%, V d 23% and O p 10%) | 0.0301, 0.0030, 0.0414 | 0.0190 | 0.0019 | 0.0261 | weak |
| 2.465 | 2 | V1 (O p 62% and Cu d 30%) | C4 (Cu d 54%, V d 29% and O p 13%) | 0.0000, 0.0086, 0.0012 | 0.0000 | 0.0056 | 0.0008 | weak |
| 2.530 | 2 | V1 (O p 62% and Cu d 30%) | C5 (Cu d 47%, V d 34% and O p 15%) | 0.0072, 0.0004, 0.0138 | 0.0048 | 0.0003 | 0.0091 | weak |
| 2.577 | 2 | V2 (O p 82% and Cu d 13%) | C1 (Cu d 55%, V d 30% and O p 10%) | 0.0014, 0.0050, 0.0006 | 0.0010 | 0.0034 | 0.0004 | weak |
| 2.601 | 2 | V3 (O p 90%) | C1 (Cu d 55%, V d 30% and O p 10%) | 0.0202, 0.0016, 0.0107 | 0.0138 | 0.0011 | 0.0073 | weak |
| 2.659 | 2 | V4 (O p 75% and Cu d 19%) | C1 (Cu d 55%, V d 30% and O p 10%) | 0.0024, 0.0003, 0.0041 | 0.0016 | 0.0002 | 0.0029 | weak |
| 2.673 | 2 | V2 (O p 82% and Cu d 13%) | C2 (Cu d 60%, V d 24% and O p 11%) | 0.0232, 0.0140, 0.0085 | 0.0163 | 0.0098 | 0.0060 | weak |
| 2.688 | 1 | V1 (O p 69% and Cu d 20%) | C2 (V d 81% and O p 12%) | 0.0002, 0.0499, 0.0056 | 0.0001 | 0.0352 | 0.0039 | weak |
| 2.697 | 2 | V3 (O p 90%) | C2 (Cu d 60%, V d 24% and O p 11%) | 0.0137, 0.0267, 0.0016 | 0.0097 | 0.0189 | 0.0011 | weak |

At Γ:

| ΔE (eV) | Spin | From | To | r² along x, y, z (Å²) | f along x | f along y | f along z | Kind |
| --- | --- | --- | --- | --- | --- | --- | --- | --- |
| 2.256 | 1 | V1 (O p 69% and Cu d 20%) | C1 (V d 42%, Cu d 41% and O p 12%) | 0.0000, 0.0000, 0.0000 | 0.0000 | 0.0000 | 0.0000 | forbidden |
| 2.272 | 2 | V1 (O p 62% and Cu d 30%) | C1 (Cu d 56%, V d 29% and O p 11%) | 0.0000, 0.0371, 0.0693 | 0.0000 | 0.0221 | 0.0413 | weak |
| 2.309 | 2 | V1 (O p 62% and Cu d 30%) | C2 (Cu d 61% and V d 24%) | 0.0000, 0.0000, 0.0000 | 0.0000 | 0.0000 | 0.0000 | forbidden |
| 2.416 | 2 | V1 (O p 62% and Cu d 30%) | C3 (Cu d 60%, V d 22% and O p 12%) | 0.0115, 0.0701, 0.0224 | 0.0073 | 0.0444 | 0.0142 | weak |
| 2.423 | 2 | V1 (O p 62% and Cu d 30%) | C4 (Cu d 47% and V d 38%) | 0.0000, 0.0000, 0.0000 | 0.0000 | 0.0000 | 0.0000 | forbidden |
| 2.569 | 2 | V1 (O p 62% and Cu d 30%) | C5 (Cu d 51%, V d 28% and O p 17%) | 0.0000, 0.0000, 0.0000 | 0.0000 | 0.0000 | 0.0000 | forbidden |
| 2.613 | 2 | V2 (O p 85%) | C1 (Cu d 56%, V d 29% and O p 11%) | 0.0000, 0.0000, 0.0000 | 0.0000 | 0.0000 | 0.0000 | forbidden |
| 2.636 | 2 | V3 (O p 89%) | C1 (Cu d 56%, V d 29% and O p 11%) | 0.0342, 0.0269, 0.0825 | 0.0237 | 0.0186 | 0.0571 | allowed |
| 2.650 | 2 | V2 (O p 85%) | C2 (Cu d 61% and V d 24%) | 0.0033, 0.0528, 0.0002 | 0.0023 | 0.0367 | 0.0001 | weak |
| 2.668 | 2 | V4 (O p 77% and Cu d 18%) | C1 (Cu d 56%, V d 29% and O p 11%) | 0.0000, 0.0000, 0.0000 | 0.0000 | 0.0000 | 0.0000 | forbidden |
| 2.673 | 2 | V3 (O p 89%) | C2 (Cu d 61% and V d 24%) | 0.0000, 0.0000, 0.0000 | 0.0000 | 0.0000 | 0.0000 | forbidden |
| 2.702 | 1 | V1 (O p 69% and Cu d 20%) | C2 (V d 81% and O p 12%) | 0.0008, 0.0018, 0.0180 | 0.0006 | 0.0013 | 0.0127 | weak |

The lowest transition, at (0, 0.5, 0.5), goes from O p 63% and Cu d 30% to Cu d 55%, V d 30% and O p 10%. It is allowed, with f = 0.082 along y.

#### The spectrum

These are rows of VASP's imaginary part, every 0.1 eV and then every 0.5, on the 3×2×2 mesh, from just under the gap, before any shift.

```
  frequency dependent IMAGINARY DIELECTRIC FUNCTION (independent particle, no local field effects) density-density
     E(ev)      X         Y         Z
    2.000000    0.000002    0.000397    0.000174
    2.100000    0.000140    0.019931    0.009566
    2.200000    0.001619    0.144257    0.077686
    2.300000    0.014959    0.175214    0.110861
    2.400000    0.091501    0.157449    0.114257
    2.500000    0.242950    0.334402    0.207579
    2.600000    0.375826    0.386055    0.259799
    2.700000    0.637292    0.779384    0.433973
    2.800000    0.801386    1.486697    0.838538
    2.900000    0.886150    1.842226    1.186036
    3.000000    1.111899    1.597646    1.333740
    3.100000    1.311414    1.752525    1.358632
    3.200000    1.443458    1.886776    1.540279
    3.300000    1.512799    1.849274    1.674835
    3.400000    1.671126    2.494416    1.966490
    3.500000    2.116024    3.193573    2.822571
    3.600000    2.810249    3.626048    3.478219
    3.700000    3.749335    4.163389    3.919200
    3.800000    4.239104    4.312870    4.300067
    3.900000    4.993709    4.817258    4.543963
    4.000000    5.549619    5.551297    4.794561
    4.100000    5.631404    5.653312    4.720033
    4.200000    5.790766    5.420761    4.509606
    4.300000    5.554231    5.455019    4.558424
    4.400000    5.362382    5.350503    4.611680
    4.500000    5.221524    5.021910    4.394627
    4.600000    4.832347    4.631595    4.205736
    4.700000    4.718904    4.521651    4.264719
    4.800000    4.848925    4.247645    4.369559
    4.900000    4.943773    4.362506    4.235762
    5.000000    4.654297    4.631669    4.016740
    5.100000    4.629111    4.968173    3.948378
    5.200000    4.801366    5.212602    3.957313
    5.300000    4.980323    5.079191    4.393161
    5.400000    5.248922    5.283810    4.773066
    5.500000    5.251360    5.746564    4.788280
    5.600000    5.232877    6.130052    4.802278
    5.700000    5.270973    6.329443    5.104370
    5.800000    5.436763    6.361180    5.290634
    5.900000    5.329320    6.523440    5.377989
    6.000000    5.062854    6.390562    5.016543
    6.100000    5.066671    6.079837    4.714812
    6.200000    5.129279    5.889584    4.484145
    6.300000    5.220079    5.536926    4.306624
    6.400000    4.954681    5.181512    4.238661
    6.500000    4.919759    5.072584    4.149931
    6.600000    5.362649    5.642078    4.174679
    6.700000    5.507598    5.793134    4.167186
    6.800000    5.576007    5.474217    4.115724
    6.900000    5.958540    5.393561    4.126577
    7.000000    6.332059    5.538285    4.208960
    7.100000    6.755923    5.769705    4.269589
    7.200000    6.857201    5.745735    4.242792
    7.300000    6.423525    5.625975    4.056172
    7.400000    5.975141    5.554271    4.037891
    7.500000    5.828364    5.693135    4.311723
    7.600000    5.586949    5.420267    4.289181
    7.700000    5.290673    5.165457    4.418263
    7.800000    5.239162    4.874709    4.403705
    7.900000    4.926129    4.639371    4.423174
    8.000000    4.409328    4.260981    4.777609
    8.100000    4.077218    4.087101    4.707227
    8.200000    3.885699    4.058285    4.266145
    8.300000    3.568617    3.884486    4.017377
    8.400000    3.415647    3.716547    3.855813
    8.500000    3.332668    3.559448    3.562580
    8.600000    3.207667    3.379787    3.367743
    8.700000    3.133525    3.363186    3.241557
    8.800000    3.018428    3.272445    3.190916
    8.900000    2.792276    3.111550    3.171399
    9.000000    2.705759    2.995212    3.391714
    9.100000    2.632268    2.963270    3.464523
    9.200000    2.591336    2.954674    3.452054
    9.300000    2.619502    2.813093    3.450876
    9.400000    2.586709    2.702139    3.312792
    9.500000    2.471002    2.653886    3.389669
    9.600000    2.370056    2.513399    3.530453
    9.700000    2.352807    2.469922    3.456185
    9.800000    2.343222    2.506932    3.178774
    9.900000    2.464932    2.564895    3.157316
   10.000000    2.457815    2.501549    3.169959
   10.100000    2.382102    2.333285    3.072182
   10.200000    2.307026    2.244853    2.911280
   10.300000    2.315839    2.183932    2.841753
   10.400000    2.249300    2.116825    2.640471
   10.500000    2.034181    1.998957    2.432790
   10.600000    1.952963    1.919542    2.395309
   10.700000    1.848341    1.823533    2.396282
   10.800000    1.771097    1.863588    2.290413
   10.900000    1.866520    1.946576    2.372407
   11.000000    1.940588    2.065338    2.336203
   11.100000    1.897677    2.128018    2.269264
   11.200000    1.845478    2.043720    2.313234
   11.300000    1.828288    1.930833    2.276691
   11.400000    1.898792    1.862074    2.183247
   11.500000    1.951982    1.779704    2.165970
   11.600000    1.926183    1.827970    2.194871
   11.700000    1.783272    1.788161    2.137911
   11.800000    1.700394    1.722130    2.145784
   11.900000    1.680723    1.720692    2.069947
   12.000000    1.641766    1.731175    1.960192
   12.100000    1.692343    1.793122    1.920429
   12.200000    1.795298    1.730255    1.907623
   12.500000    1.736319    1.756947    1.703986
   13.000000    1.734345    1.525685    1.588250
   13.500000    1.309366    1.474145    1.333372
   14.000000    1.364642    1.333627    1.277223
   14.500000    1.158580    1.150285    1.181869
   15.000000    1.339931    1.144911    1.151963
   15.500000    1.153473    1.213144    1.192525
   16.000000    1.210274    1.280412    1.219051
   16.500000    1.176078    1.303675    1.305472
   17.000000    1.239475    1.262603    1.336992
   17.500000    1.333067    1.335611    1.220795
   18.000000    1.220463    1.262129    1.226387
   18.500000    1.401657    1.310382    1.323995
   19.000000    1.322341    1.217372    1.248655
   19.500000    1.277821    1.258961    1.294371
   20.000000    1.244056    1.116274    1.271409
   20.500000    1.234440    1.340244    1.528435
   21.000000    1.341281    1.311272    1.397662
   21.500000    1.228249    1.164902    1.164588
   22.000000    1.081605    1.090216    1.073027
```

Every transition under 30 eV was moved up by the 0.897 eV that brings the gap to HSE06's, with its dipole kept, and ε₁ was found again. That takes the mean static permittivity from 5.23 to 4.70, with principal values from 4.49 to 4.92.

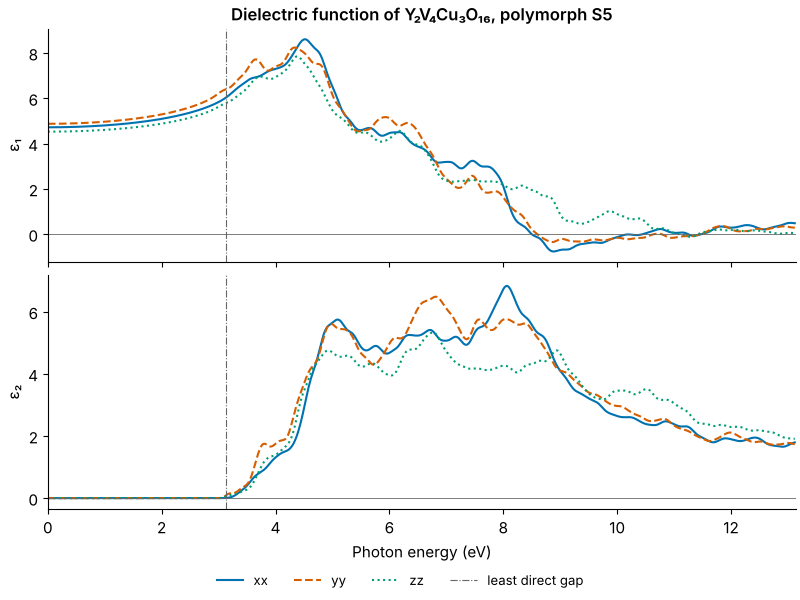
The real (top) and imaginary (bottom) diagonal parts of the dielectric tensor from independent transitions in r²SCAN+rVV10+U, moved up by 0.90 eV to HSE06's gap, smoothed by 0.05 eV.

The table gives the tensor that results, in the axes above, each value as a mean over 0.02 eV. The complex index is n + ik = √ε, the absorption coefficient is α = 4πk/λ, and the reflectance face on is |(√ε − 1)/(√ε + 1)|². In the table n, k and α are those of the mean of the tensor's diagonal, and R is the mean over its three principal polarisations.

| Energy (eV) | ε₁ xx | ε₁ yy | ε₁ zz | ε₁ xy | ε₁ xz | ε₁ yz | ε₂ xx | ε₂ yy | ε₂ zz | ε₂ xy | ε₂ xz | ε₂ yz | n | k | α (1/µm) | R (%) |
| --- | --- | --- | --- | --- | --- | --- | --- | --- | --- | --- | --- | --- | --- | --- | --- | --- |
| 0.0 | 4.72 | 4.87 | 4.52 | -0.05 | 0.04 | -0.11 | 0.00 | 0.00 | 0.00 | 0.00 | 0.00 | 0.00 | 2.169 | 0.000 | 0.00 | 13.6 |
| 0.5 | 4.74 | 4.89 | 4.54 | -0.05 | 0.04 | -0.11 | 0.00 | 0.00 | 0.00 | 0.00 | 0.00 | 0.00 | 2.174 | 0.000 | 0.00 | 13.7 |
| 1.0 | 4.80 | 4.96 | 4.60 | -0.06 | 0.04 | -0.12 | 0.00 | 0.00 | 0.00 | 0.00 | 0.00 | 0.00 | 2.188 | 0.000 | 0.00 | 13.9 |
| 1.5 | 4.91 | 5.09 | 4.71 | -0.06 | 0.04 | -0.12 | 0.00 | 0.00 | 0.00 | 0.00 | 0.00 | 0.00 | 2.214 | 0.000 | 0.00 | 14.3 |
| 2.0 | 5.09 | 5.29 | 4.88 | -0.06 | 0.05 | -0.12 | 0.00 | 0.00 | 0.00 | 0.00 | 0.00 | 0.00 | 2.255 | 0.000 | 0.00 | 14.9 |
| 2.2 | 5.18 | 5.39 | 4.97 | -0.06 | 0.06 | -0.13 | 0.00 | 0.00 | 0.00 | 0.00 | 0.00 | 0.00 | 2.276 | 0.000 | 0.00 | 15.2 |
| 2.3 | 5.24 | 5.46 | 5.02 | -0.07 | 0.06 | -0.13 | 0.00 | 0.00 | 0.00 | 0.00 | 0.00 | 0.00 | 2.289 | 0.000 | 0.00 | 15.3 |
| 2.4 | 5.30 | 5.53 | 5.08 | -0.07 | 0.06 | -0.13 | 0.00 | 0.00 | 0.00 | 0.00 | 0.00 | 0.00 | 2.302 | 0.000 | 0.00 | 15.5 |
| 2.5 | 5.36 | 5.60 | 5.14 | -0.07 | 0.07 | -0.13 | 0.00 | 0.00 | 0.00 | 0.00 | 0.00 | 0.00 | 2.317 | 0.000 | 0.00 | 15.8 |
| 2.6 | 5.44 | 5.69 | 5.21 | -0.07 | 0.07 | -0.13 | 0.00 | 0.00 | 0.00 | 0.00 | 0.00 | 0.00 | 2.333 | 0.000 | 0.00 | 16.0 |
| 2.7 | 5.52 | 5.78 | 5.29 | -0.07 | 0.08 | -0.13 | 0.00 | 0.00 | 0.00 | 0.00 | 0.00 | 0.00 | 2.352 | 0.000 | 0.00 | 16.3 |
| 2.8 | 5.61 | 5.90 | 5.38 | -0.07 | 0.09 | -0.13 | 0.00 | 0.00 | 0.00 | 0.00 | 0.00 | 0.00 | 2.372 | 0.000 | 0.00 | 16.5 |
| 2.9 | 5.71 | 6.03 | 5.49 | -0.07 | 0.10 | -0.12 | 0.00 | 0.00 | 0.00 | 0.00 | 0.00 | 0.00 | 2.397 | 0.000 | 0.00 | 16.9 |
| 3.0 | 5.83 | 6.22 | 5.62 | -0.07 | 0.12 | -0.10 | 0.00 | 0.00 | 0.00 | 0.00 | 0.00 | 0.00 | 2.427 | 0.000 | 0.00 | 17.3 |
| 3.1 | 5.97 | 6.39 | 5.77 | -0.07 | 0.14 | -0.10 | 0.00 | 0.00 | 0.00 | 0.00 | 0.00 | 0.00 | 2.458 | 0.000 | 0.00 | 17.8 |
| 3.2 | 6.16 | 6.45 | 5.85 | -0.08 | 0.17 | -0.19 | 0.02 | 0.17 | 0.11 | 0.02 | 0.02 | 0.11 | 2.481 | 0.020 | 0.65 | 18.1 |
| 3.3 | 6.39 | 6.72 | 6.04 | -0.10 | 0.18 | -0.20 | 0.09 | 0.16 | 0.12 | 0.03 | 0.04 | 0.09 | 2.527 | 0.024 | 0.81 | 18.7 |
| 3.4 | 6.58 | 6.96 | 6.23 | -0.13 | 0.23 | -0.30 | 0.24 | 0.34 | 0.21 | 0.01 | 0.04 | 0.15 | 2.568 | 0.051 | 1.77 | 19.3 |
| 3.5 | 6.77 | 7.23 | 6.43 | -0.10 | 0.32 | -0.45 | 0.39 | 0.40 | 0.26 | -0.02 | 0.13 | 0.03 | 2.611 | 0.067 | 2.38 | 19.9 |
| 3.6 | 6.91 | 7.70 | 6.77 | -0.13 | 0.33 | -0.48 | 0.65 | 0.81 | 0.44 | 0.08 | 0.31 | -0.11 | 2.672 | 0.118 | 4.30 | 20.8 |
| 3.7 | 6.94 | 7.72 | 6.97 | -0.32 | 0.18 | -0.47 | 0.79 | 1.50 | 0.84 | -0.04 | 0.51 | -0.39 | 2.692 | 0.194 | 7.29 | 21.2 |
| 3.8 | 7.08 | 7.26 | 6.93 | -0.14 | -0.10 | -0.06 | 0.90 | 1.83 | 1.20 | -0.27 | 0.50 | -0.56 | 2.674 | 0.245 | 9.43 | 21.2 |
| 3.9 | 7.24 | 7.21 | 6.83 | 0.08 | -0.21 | 0.22 | 1.12 | 1.61 | 1.34 | -0.16 | 0.35 | -0.29 | 2.675 | 0.253 | 10.02 | 21.2 |
| 4.0 | 7.29 | 7.42 | 6.91 | 0.08 | -0.28 | 0.26 | 1.31 | 1.75 | 1.37 | 0.04 | 0.24 | 0.08 | 2.698 | 0.274 | 11.10 | 21.5 |
| 4.1 | 7.37 | 7.46 | 7.09 | -0.07 | -0.29 | -0.10 | 1.46 | 1.88 | 1.55 | 0.08 | 0.04 | 0.30 | 2.720 | 0.300 | 12.45 | 21.9 |
| 4.2 | 7.53 | 7.83 | 7.27 | -0.04 | -0.08 | -0.31 | 1.51 | 1.87 | 1.68 | 0.07 | -0.09 | 0.11 | 2.763 | 0.305 | 12.99 | 22.5 |
| 4.3 | 7.91 | 8.29 | 7.69 | -0.20 | 0.07 | -0.38 | 1.67 | 2.52 | 1.99 | 0.24 | 0.11 | -0.01 | 2.845 | 0.362 | 15.78 | 23.7 |
| 4.4 | 8.35 | 8.18 | 7.94 | -0.45 | -0.10 | -0.33 | 2.12 | 3.20 | 2.85 | 0.03 | 0.19 | -0.31 | 2.895 | 0.470 | 20.97 | 24.8 |
| 4.5 | 8.66 | 8.03 | 7.51 | -0.40 | -0.10 | 0.03 | 2.87 | 3.68 | 3.47 | -0.23 | 0.06 | -0.33 | 2.898 | 0.576 | 26.26 | 25.4 |
| 4.6 | 8.46 | 7.71 | 7.32 | -0.19 | 0.01 | 0.16 | 3.78 | 4.17 | 3.94 | -0.41 | 0.13 | -0.02 | 2.882 | 0.688 | 32.07 | 25.8 |
| 4.7 | 8.17 | 7.48 | 6.79 | 0.12 | -0.05 | 0.01 | 4.25 | 4.29 | 4.31 | -0.30 | 0.24 | 0.17 | 2.837 | 0.755 | 35.97 | 25.8 |
| 4.8 | 7.94 | 7.54 | 6.46 | 0.13 | -0.16 | -0.15 | 5.01 | 4.83 | 4.55 | -0.02 | 0.32 | 0.21 | 2.834 | 0.846 | 41.17 | 26.5 |
| 4.9 | 7.10 | 6.93 | 5.93 | 0.00 | -0.42 | -0.26 | 5.55 | 5.55 | 4.78 | 0.11 | 0.27 | 0.20 | 2.753 | 0.961 | 47.74 | 26.6 |
| 5.0 | 6.53 | 6.08 | 5.43 | -0.17 | -0.52 | -0.49 | 5.63 | 5.64 | 4.70 | 0.16 | -0.04 | 0.18 | 2.650 | 1.005 | 50.91 | 26.0 |
| 5.1 | 5.88 | 5.69 | 5.21 | -0.41 | -0.35 | -0.54 | 5.80 | 5.41 | 4.54 | 0.03 | -0.26 | -0.18 | 2.576 | 1.019 | 52.68 | 25.4 |
| 5.2 | 5.26 | 5.35 | 5.05 | -0.36 | -0.14 | -0.29 | 5.54 | 5.46 | 4.56 | -0.24 | -0.29 | -0.22 | 2.508 | 1.034 | 54.49 | 24.9 |
| 5.3 | 5.07 | 4.93 | 4.76 | -0.20 | -0.05 | -0.30 | 5.35 | 5.36 | 4.61 | -0.29 | -0.21 | -0.15 | 2.450 | 1.042 | 55.98 | 24.5 |
| 5.4 | 4.65 | 4.52 | 4.46 | -0.12 | -0.01 | -0.25 | 5.21 | 5.02 | 4.39 | -0.26 | -0.18 | -0.22 | 2.368 | 1.029 | 56.31 | 23.6 |
| 5.5 | 4.57 | 4.56 | 4.48 | -0.15 | 0.01 | -0.16 | 4.83 | 4.62 | 4.20 | -0.21 | -0.12 | -0.16 | 2.342 | 0.972 | 54.19 | 22.6 |
| 5.6 | 4.68 | 4.58 | 4.51 | -0.15 | -0.06 | -0.18 | 4.72 | 4.52 | 4.28 | -0.32 | -0.16 | -0.01 | 2.347 | 0.959 | 54.45 | 22.5 |
| 5.7 | 4.69 | 4.74 | 4.31 | -0.05 | 0.14 | -0.39 | 4.87 | 4.24 | 4.37 | -0.34 | -0.31 | 0.02 | 2.345 | 0.958 | 55.36 | 22.5 |
| 5.8 | 4.40 | 5.07 | 4.08 | 0.05 | 0.32 | -0.47 | 4.92 | 4.37 | 4.23 | -0.36 | -0.02 | -0.18 | 2.334 | 0.965 | 56.73 | 22.5 |
| 5.9 | 4.32 | 5.17 | 4.09 | 0.21 | 0.18 | -0.38 | 4.65 | 4.64 | 4.02 | -0.24 | 0.11 | -0.25 | 2.331 | 0.952 | 56.95 | 22.3 |
| 6.0 | 4.49 | 5.16 | 4.20 | 0.14 | 0.11 | -0.36 | 4.66 | 4.98 | 3.94 | 0.01 | 0.13 | -0.24 | 2.354 | 0.962 | 58.50 | 22.6 |
| 6.1 | 4.48 | 4.85 | 4.46 | -0.13 | 0.06 | -0.43 | 4.79 | 5.20 | 3.96 | 0.03 | 0.14 | -0.26 | 2.359 | 0.986 | 60.94 | 22.9 |
| 6.2 | 4.55 | 4.76 | 4.61 | -0.23 | 0.03 | -0.41 | 4.99 | 5.10 | 4.41 | -0.19 | 0.19 | -0.39 | 2.381 | 1.015 | 63.77 | 23.5 |
| 6.3 | 4.24 | 4.95 | 4.29 | -0.08 | -0.10 | -0.31 | 5.27 | 5.30 | 4.77 | -0.31 | 0.19 | -0.43 | 2.377 | 1.076 | 68.69 | 24.3 |
| 6.4 | 3.99 | 4.83 | 3.99 | 0.00 | -0.16 | -0.27 | 5.24 | 5.74 | 4.78 | -0.25 | 0.05 | -0.34 | 2.350 | 1.117 | 72.49 | 24.6 |
| 6.5 | 3.86 | 4.55 | 3.96 | -0.04 | -0.08 | -0.48 | 5.22 | 6.13 | 4.81 | -0.22 | -0.04 | -0.33 | 2.336 | 1.153 | 75.97 | 24.9 |
| 6.6 | 3.78 | 4.06 | 3.80 | -0.09 | 0.02 | -0.51 | 5.28 | 6.33 | 5.12 | -0.29 | -0.01 | -0.65 | 2.310 | 1.207 | 80.75 | 25.4 |
| 6.7 | 3.55 | 3.70 | 3.44 | -0.01 | 0.02 | -0.32 | 5.45 | 6.36 | 5.29 | -0.39 | 0.06 | -0.78 | 2.267 | 1.257 | 85.34 | 25.8 |
| 6.8 | 3.16 | 3.31 | 2.92 | 0.10 | -0.05 | -0.19 | 5.31 | 6.52 | 5.37 | -0.39 | 0.10 | -0.88 | 2.198 | 1.304 | 89.90 | 26.1 |
| 6.9 | 3.17 | 2.72 | 2.47 | 0.20 | -0.09 | 0.02 | 5.06 | 6.38 | 5.01 | -0.36 | 0.00 | -0.89 | 2.114 | 1.297 | 90.73 | 25.5 |
| 7.0 | 3.18 | 2.44 | 2.36 | 0.27 | 0.03 | 0.18 | 5.06 | 6.08 | 4.71 | -0.25 | -0.03 | -0.89 | 2.071 | 1.276 | 90.50 | 25.0 |
| 7.1 | 3.21 | 2.20 | 2.30 | 0.17 | 0.06 | 0.38 | 5.14 | 5.89 | 4.47 | -0.16 | 0.06 | -0.73 | 2.042 | 1.265 | 91.06 | 24.8 |
| 7.2 | 2.94 | 2.01 | 2.34 | 0.15 | 0.05 | 0.36 | 5.22 | 5.54 | 4.30 | -0.23 | 0.14 | -0.64 | 2.001 | 1.255 | 91.58 | 24.4 |
| 7.3 | 2.88 | 2.10 | 2.35 | 0.19 | 0.03 | 0.48 | 4.94 | 5.15 | 4.24 | -0.24 | 0.22 | -0.60 | 1.976 | 1.208 | 89.41 | 23.5 |
| 7.4 | 3.20 | 2.53 | 2.37 | 0.23 | -0.14 | 0.53 | 4.93 | 5.08 | 4.15 | -0.25 | 0.32 | -0.46 | 2.017 | 1.170 | 87.79 | 23.1 |
| 7.5 | 3.25 | 2.59 | 2.40 | 0.29 | -0.33 | 0.58 | 5.38 | 5.66 | 4.18 | -0.27 | 0.21 | -0.40 | 2.064 | 1.230 | 93.47 | 24.3 |
| 7.6 | 2.97 | 2.01 | 2.32 | 0.44 | -0.35 | 0.63 | 5.50 | 5.78 | 4.15 | -0.22 | 0.04 | -0.23 | 2.015 | 1.277 | 98.34 | 25.0 |
| 7.7 | 3.00 | 1.80 | 2.33 | 0.54 | -0.37 | 0.62 | 5.59 | 5.49 | 4.12 | -0.02 | -0.08 | -0.08 | 1.996 | 1.269 | 99.02 | 24.8 |
| 7.8 | 2.94 | 1.86 | 2.33 | 0.45 | -0.25 | 0.50 | 5.98 | 5.38 | 4.13 | 0.18 | -0.27 | 0.09 | 2.007 | 1.285 | 101.62 | 25.0 |
| 7.9 | 2.62 | 1.92 | 2.31 | 0.29 | -0.02 | 0.35 | 6.33 | 5.54 | 4.21 | 0.32 | -0.27 | 0.09 | 2.014 | 1.331 | 106.56 | 25.6 |
| 8.0 | 2.19 | 1.62 | 2.18 | 0.05 | 0.09 | 0.36 | 6.77 | 5.78 | 4.27 | 0.24 | -0.13 | 0.06 | 1.993 | 1.406 | 114.04 | 26.9 |
| 8.1 | 1.26 | 1.28 | 2.01 | 0.05 | 0.09 | 0.35 | 6.85 | 5.75 | 4.24 | 0.08 | 0.03 | 0.23 | 1.914 | 1.466 | 120.32 | 27.8 |
| 8.2 | 0.64 | 1.01 | 1.97 | 0.12 | -0.10 | 0.10 | 6.40 | 5.63 | 4.04 | 0.12 | 0.16 | 0.28 | 1.830 | 1.464 | 121.66 | 27.7 |
| 8.3 | 0.43 | 0.91 | 2.17 | 0.03 | -0.26 | -0.01 | 5.96 | 5.56 | 4.06 | 0.13 | -0.04 | 0.18 | 1.802 | 1.441 | 121.20 | 27.4 |
| 8.4 | 0.30 | 0.59 | 2.07 | 0.05 | -0.13 | -0.13 | 5.83 | 5.66 | 4.32 | 0.11 | -0.15 | 0.07 | 1.782 | 1.478 | 125.87 | 28.3 |
| 8.5 | -0.04 | 0.18 | 1.94 | -0.01 | -0.12 | -0.09 | 5.59 | 5.41 | 4.29 | 0.18 | -0.13 | -0.15 | 1.708 | 1.492 | 128.52 | 28.8 |
| 8.6 | -0.12 | 0.00 | 1.87 | -0.16 | -0.07 | 0.10 | 5.29 | 5.17 | 4.42 | 0.12 | -0.21 | -0.12 | 1.670 | 1.485 | 129.41 | 28.8 |
| 8.7 | -0.32 | -0.20 | 1.65 | -0.21 | 0.05 | 0.03 | 5.24 | 4.89 | 4.41 | -0.01 | -0.16 | -0.05 | 1.618 | 1.497 | 132.01 | 29.3 |
| 8.8 | -0.71 | -0.33 | 1.70 | -0.20 | 0.03 | 0.03 | 4.90 | 4.63 | 4.43 | -0.16 | -0.09 | -0.10 | 1.562 | 1.489 | 132.84 | 29.6 |
| 8.9 | -0.78 | -0.36 | 1.43 | -0.06 | 0.00 | 0.07 | 4.39 | 4.25 | 4.79 | -0.28 | -0.12 | -0.10 | 1.512 | 1.480 | 133.48 | 29.8 |
| 9.0 | -0.69 | -0.19 | 0.82 | 0.07 | 0.05 | 0.07 | 4.08 | 4.08 | 4.70 | -0.23 | -0.14 | -0.07 | 1.461 | 1.467 | 133.85 | 29.3 |
| 9.1 | -0.69 | -0.24 | 0.57 | 0.06 | 0.10 | 0.03 | 3.88 | 4.06 | 4.24 | -0.19 | -0.12 | -0.05 | 1.404 | 1.447 | 133.44 | 29.0 |
| 9.2 | -0.64 | -0.33 | 0.59 | 0.08 | 0.14 | -0.04 | 3.56 | 3.87 | 4.01 | -0.24 | -0.05 | -0.10 | 1.358 | 1.404 | 130.89 | 28.3 |
| 9.3 | -0.47 | -0.32 | 0.47 | 0.16 | 0.11 | -0.02 | 3.41 | 3.71 | 3.86 | -0.29 | -0.01 | -0.21 | 1.334 | 1.373 | 129.38 | 27.4 |
| 9.4 | -0.43 | -0.34 | 0.45 | 0.27 | 0.14 | 0.06 | 3.33 | 3.56 | 3.56 | -0.28 | -0.01 | -0.28 | 1.300 | 1.340 | 127.67 | 26.7 |
| 9.5 | -0.39 | -0.27 | 0.54 | 0.43 | 0.17 | 0.21 | 3.21 | 3.38 | 3.36 | -0.25 | 0.11 | -0.29 | 1.279 | 1.296 | 124.75 | 25.7 |
| 9.6 | -0.35 | -0.21 | 0.68 | 0.54 | 0.04 | 0.30 | 3.13 | 3.35 | 3.23 | 0.00 | 0.18 | -0.18 | 1.280 | 1.264 | 122.99 | 25.2 |
| 9.7 | -0.41 | -0.28 | 0.79 | 0.41 | -0.01 | 0.29 | 3.01 | 3.27 | 3.19 | 0.18 | 0.11 | -0.08 | 1.263 | 1.249 | 122.80 | 25.2 |
| 9.8 | -0.33 | -0.27 | 0.96 | 0.31 | -0.02 | 0.29 | 2.78 | 3.11 | 3.17 | 0.20 | 0.13 | -0.04 | 1.253 | 1.205 | 119.65 | 24.3 |
| 9.9 | -0.21 | -0.22 | 1.04 | 0.28 | -0.06 | 0.28 | 2.71 | 3.00 | 3.40 | 0.21 | 0.09 | 0.06 | 1.275 | 1.190 | 119.43 | 23.8 |
| 10.0 | -0.13 | -0.14 | 0.86 | 0.24 | -0.02 | 0.19 | 2.64 | 2.96 | 3.47 | 0.28 | 0.11 | 0.12 | 1.270 | 1.190 | 120.60 | 23.6 |
| 10.1 | -0.04 | -0.20 | 0.81 | 0.14 | -0.10 | 0.10 | 2.60 | 2.95 | 3.46 | 0.35 | 0.15 | 0.12 | 1.264 | 1.188 | 121.58 | 23.3 |
| 10.2 | 0.00 | -0.23 | 0.67 | 0.02 | -0.17 | 0.06 | 2.61 | 2.81 | 3.45 | 0.34 | 0.11 | 0.06 | 1.246 | 1.187 | 122.68 | 23.2 |
| 10.3 | -0.05 | -0.18 | 0.65 | -0.09 | -0.23 | 0.05 | 2.58 | 2.70 | 3.31 | 0.28 | 0.05 | 0.03 | 1.227 | 1.168 | 121.90 | 22.8 |
| 10.4 | -0.04 | -0.17 | 0.72 | -0.12 | -0.21 | 0.07 | 2.47 | 2.65 | 3.40 | 0.16 | -0.09 | -0.01 | 1.228 | 1.156 | 121.88 | 22.7 |
| 10.5 | 0.04 | -0.15 | 0.54 | -0.10 | -0.04 | 0.11 | 2.38 | 2.52 | 3.53 | 0.14 | -0.10 | 0.03 | 1.216 | 1.155 | 122.92 | 22.5 |
| 10.6 | 0.12 | -0.02 | 0.26 | -0.16 | -0.06 | 0.05 | 2.35 | 2.47 | 3.44 | 0.11 | 0.06 | 0.07 | 1.199 | 1.149 | 123.50 | 22.2 |
| 10.7 | 0.21 | 0.02 | 0.21 | -0.17 | -0.21 | 0.01 | 2.34 | 2.50 | 3.17 | -0.03 | 0.01 | 0.00 | 1.188 | 1.124 | 121.95 | 21.6 |
| 10.8 | 0.23 | 0.00 | 0.28 | -0.06 | -0.18 | 0.10 | 2.47 | 2.57 | 3.16 | -0.11 | -0.12 | -0.03 | 1.206 | 1.133 | 124.04 | 21.7 |
| 10.9 | 0.10 | -0.16 | 0.16 | 0.04 | -0.12 | 0.14 | 2.46 | 2.50 | 3.17 | -0.06 | -0.14 | 0.10 | 1.172 | 1.157 | 127.85 | 22.8 |
| 11.0 | 0.05 | -0.16 | 0.04 | 0.05 | -0.06 | 0.01 | 2.38 | 2.32 | 3.06 | -0.02 | -0.15 | 0.15 | 1.131 | 1.143 | 127.42 | 22.7 |
| 11.1 | 0.07 | -0.11 | 0.00 | 0.04 | -0.04 | -0.06 | 2.29 | 2.24 | 2.91 | 0.01 | -0.08 | 0.11 | 1.110 | 1.117 | 125.66 | 22.1 |
| 11.2 | 0.07 | -0.08 | -0.05 | 0.05 | -0.08 | -0.11 | 2.32 | 2.19 | 2.84 | 0.01 | -0.09 | 0.04 | 1.103 | 1.112 | 126.22 | 22.0 |
| 11.3 | -0.08 | -0.10 | -0.15 | 0.04 | -0.07 | -0.10 | 2.25 | 2.11 | 2.64 | 0.06 | -0.10 | -0.03 | 1.054 | 1.107 | 126.76 | 22.6 |
| 11.4 | -0.06 | -0.04 | -0.03 | -0.03 | -0.11 | -0.08 | 2.03 | 1.99 | 2.42 | 0.06 | -0.13 | -0.08 | 1.025 | 1.047 | 120.98 | 21.2 |
| 11.5 | 0.02 | 0.02 | 0.09 | -0.05 | -0.03 | 0.00 | 1.95 | 1.92 | 2.39 | 0.00 | -0.21 | -0.09 | 1.032 | 1.011 | 117.80 | 19.9 |
| 11.6 | 0.08 | 0.15 | 0.11 | -0.03 | 0.05 | 0.01 | 1.84 | 1.82 | 2.39 | -0.03 | -0.13 | -0.03 | 1.032 | 0.977 | 114.86 | 18.8 |
| 11.7 | 0.24 | 0.30 | 0.17 | -0.02 | 0.00 | -0.03 | 1.78 | 1.87 | 2.29 | -0.06 | -0.09 | 0.02 | 1.056 | 0.937 | 111.16 | 17.2 |
| 11.8 | 0.35 | 0.36 | 0.23 | 0.02 | 0.00 | -0.13 | 1.87 | 1.95 | 2.37 | -0.08 | -0.14 | -0.01 | 1.096 | 0.942 | 112.63 | 16.9 |
| 11.9 | 0.31 | 0.36 | 0.15 | 0.07 | 0.09 | -0.16 | 1.94 | 2.08 | 2.34 | -0.07 | -0.13 | -0.13 | 1.097 | 0.964 | 116.32 | 17.6 |
| 12.0 | 0.28 | 0.22 | 0.19 | 0.07 | 0.09 | -0.09 | 1.90 | 2.13 | 2.28 | -0.04 | -0.03 | -0.24 | 1.082 | 0.970 | 117.93 | 18.0 |
| 12.1 | 0.30 | 0.11 | 0.20 | 0.08 | 0.01 | 0.04 | 1.84 | 2.03 | 2.31 | -0.06 | 0.01 | -0.24 | 1.067 | 0.965 | 118.36 | 17.9 |
| 12.2 | 0.38 | 0.13 | 0.13 | 0.12 | -0.05 | 0.07 | 1.83 | 1.93 | 2.28 | -0.07 | -0.04 | -0.17 | 1.057 | 0.951 | 117.65 | 17.6 |
| 12.3 | 0.41 | 0.13 | 0.12 | 0.19 | -0.04 | 0.06 | 1.90 | 1.86 | 2.18 | 0.01 | -0.10 | -0.17 | 1.052 | 0.942 | 117.48 | 17.5 |
| 12.4 | 0.35 | 0.21 | 0.18 | 0.09 | -0.02 | 0.08 | 1.96 | 1.78 | 2.17 | 0.10 | -0.13 | -0.18 | 1.056 | 0.932 | 117.11 | 17.1 |
| 12.5 | 0.23 | 0.25 | 0.14 | 0.04 | 0.05 | 0.14 | 1.93 | 1.83 | 2.20 | 0.00 | -0.16 | -0.18 | 1.050 | 0.946 | 119.79 | 17.5 |
| 12.6 | 0.20 | 0.19 | 0.11 | 0.12 | 0.10 | 0.18 | 1.78 | 1.79 | 2.14 | -0.02 | -0.09 | -0.13 | 1.019 | 0.933 | 119.10 | 17.6 |
| 12.7 | 0.29 | 0.26 | 0.09 | 0.14 | 0.08 | 0.20 | 1.70 | 1.71 | 2.14 | 0.03 | -0.05 | -0.07 | 1.018 | 0.908 | 116.94 | 16.9 |
| 12.8 | 0.34 | 0.31 | 0.02 | 0.15 | 0.03 | 0.16 | 1.68 | 1.72 | 2.07 | 0.04 | -0.03 | -0.01 | 1.014 | 0.899 | 116.62 | 16.7 |
| 12.9 | 0.40 | 0.35 | 0.02 | 0.19 | 0.02 | 0.11 | 1.64 | 1.73 | 1.96 | 0.09 | -0.10 | -0.02 | 1.013 | 0.878 | 114.75 | 16.2 |
| 13.0 | 0.51 | 0.33 | 0.06 | 0.14 | 0.08 | 0.11 | 1.69 | 1.79 | 1.92 | 0.16 | -0.12 | -0.02 | 1.032 | 0.874 | 115.18 | 15.8 |
| 13.1 | 0.48 | 0.28 | 0.05 | 0.09 | 0.12 | 0.08 | 1.80 | 1.73 | 1.91 | 0.17 | -0.07 | 0.00 | 1.025 | 0.884 | 117.38 | 16.2 |
| 13.5 | 0.37 | 0.21 | 0.06 | 0.01 | 0.05 | 0.11 | 1.77 | 1.69 | 1.70 | 0.07 | -0.03 | -0.06 | 0.987 | 0.872 | 119.26 | 16.2 |
| 14.0 | 0.13 | 0.37 | 0.14 | -0.02 | 0.02 | 0.04 | 1.59 | 1.58 | 1.54 | 0.13 | 0.01 | 0.04 | 0.948 | 0.829 | 117.63 | 15.4 |
| 14.5 | 0.36 | 0.27 | 0.18 | -0.03 | 0.02 | 0.06 | 1.34 | 1.44 | 1.25 | 0.08 | -0.04 | 0.01 | 0.905 | 0.741 | 108.90 | 13.4 |
| 15.0 | 0.31 | 0.32 | 0.41 | -0.09 | 0.10 | 0.11 | 1.24 | 1.25 | 1.29 | 0.11 | -0.04 | -0.03 | 0.909 | 0.694 | 105.58 | 12.0 |
| 15.5 | 0.65 | 0.47 | 0.51 | -0.03 | 0.13 | 0.14 | 1.22 | 1.13 | 1.16 | 0.00 | 0.01 | -0.01 | 0.957 | 0.610 | 95.89 | 9.2 |
| 16.0 | 0.47 | 0.65 | 0.56 | 0.01 | 0.02 | 0.12 | 1.31 | 1.17 | 1.12 | 0.09 | 0.03 | 0.04 | 0.971 | 0.618 | 100.24 | 9.1 |
| 16.5 | 0.59 | 0.70 | 0.66 | 0.01 | -0.04 | 0.10 | 1.10 | 1.23 | 1.20 | 0.02 | 0.09 | 0.01 | 0.998 | 0.589 | 98.46 | 8.0 |
| 17.0 | 0.60 | 0.75 | 0.74 | -0.05 | -0.02 | 0.02 | 1.20 | 1.36 | 1.25 | -0.01 | -0.02 | 0.10 | 1.035 | 0.614 | 105.78 | 8.4 |
| 17.5 | 0.72 | 0.59 | 0.67 | -0.03 | 0.02 | 0.03 | 1.23 | 1.31 | 1.24 | 0.02 | 0.02 | 0.08 | 1.021 | 0.616 | 109.26 | 8.5 |
| 18.0 | 0.70 | 0.59 | 0.68 | -0.03 | -0.02 | -0.09 | 1.21 | 1.22 | 1.39 | 0.03 | 0.05 | 0.04 | 1.023 | 0.624 | 113.86 | 8.7 |
| 18.5 | 0.63 | 0.50 | 0.63 | -0.05 | 0.01 | -0.08 | 1.29 | 1.25 | 1.26 | 0.03 | 0.00 | 0.05 | 0.995 | 0.636 | 119.34 | 9.3 |
| 19.0 | 0.64 | 0.60 | 0.70 | -0.07 | -0.01 | -0.06 | 1.20 | 1.27 | 1.29 | 0.04 | -0.03 | 0.00 | 1.013 | 0.618 | 119.01 | 8.7 |
| 19.5 | 0.54 | 0.45 | 0.56 | -0.13 | 0.01 | 0.02 | 1.33 | 1.25 | 1.33 | -0.04 | -0.02 | -0.01 | 0.981 | 0.665 | 131.47 | 10.3 |
| 20.0 | 0.49 | 0.52 | 0.57 | -0.06 | 0.02 | -0.01 | 1.29 | 1.32 | 1.27 | -0.10 | -0.01 | -0.07 | 0.979 | 0.660 | 133.74 | 10.0 |
| 20.5 | 0.46 | 0.39 | 0.48 | -0.02 | -0.05 | 0.06 | 1.23 | 1.23 | 1.27 | -0.01 | 0.02 | -0.02 | 0.941 | 0.663 | 137.78 | 10.6 |
| 21.0 | 0.43 | 0.49 | 0.55 | -0.03 | -0.02 | 0.02 | 1.24 | 1.11 | 1.33 | -0.04 | -0.04 | -0.02 | 0.952 | 0.645 | 137.26 | 9.9 |
| 21.5 | 0.49 | 0.46 | 0.27 | -0.03 | -0.03 | 0.06 | 1.30 | 1.37 | 1.47 | -0.01 | -0.02 | -0.01 | 0.961 | 0.718 | 156.55 | 11.9 |
| 22.0 | 0.20 | 0.20 | 0.09 | 0.01 | 0.07 | -0.03 | 1.31 | 1.34 | 1.38 | 0.00 | -0.04 | 0.03 | 0.871 | 0.772 | 172.18 | 15.0 |
| 22.5 | 0.07 | 0.11 | -0.03 | -0.01 | 0.03 | -0.02 | 1.15 | 1.14 | 1.12 | -0.02 | 0.02 | -0.01 | 0.771 | 0.737 | 168.02 | 16.2 |
| 23.0 | 0.10 | 0.06 | 0.02 | 0.00 | 0.02 | 0.04 | 1.08 | 1.06 | 1.06 | -0.05 | -0.03 | -0.03 | 0.752 | 0.709 | 165.35 | 15.8 |

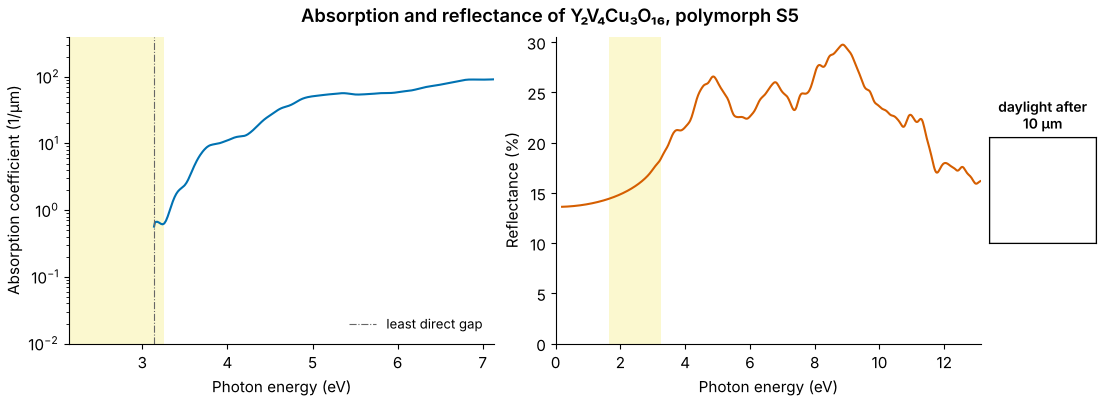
The absorption coefficient of the mean permittivity (left), and the reflectance face on as a mean over polarisations, smoothed by 0.05 eV (middle), moved up by 0.90 eV to HSE06's gap. Yellow marks the visible range. The square is the colour of daylight after 10 µm of the crystal, with no loss to reflection.

Daylight that has passed 10 µm of the crystal has the CIELAB coordinates L* 100, a* 0, b* 0, which is colourless. With no shift it has L* 78, a* 44, b* 133, which is orange. Daylight and the eye are the CIE's standards, D65 and the observer of 1931. Excitons, which are left out, absorb below the gap, and so could colour it.

These are the most prominent peaks of the mean ε₂ between bands below 13 eV, after smoothing by 0.1 eV. The shares are those of the transitions within 0.25 eV of each, by the shells on which they start and end.

| Energy (eV) | ε₂ | Largest shares |
| --- | --- | --- |
| 5.04 | 5.26 | O p → V d 55%, O p → O p 14% and Cu d → V d 9% |
| 6.74 | 5.65 | O p → V d 44%, O p → O p 14% and Cu d → V d 12% |
| 8.06 | 5.53 | O p → V d 36%, Cu d → V d 16% and O p → O p 11% |

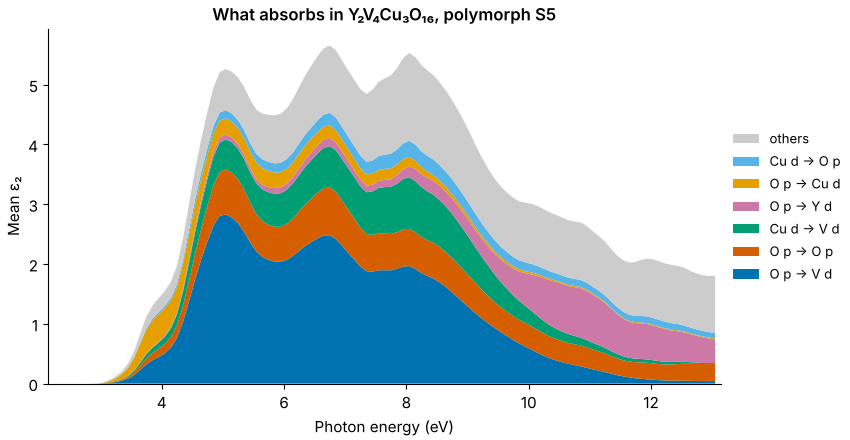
The mean ε₂, moved up by 0.90 eV to HSE06's gap, smoothed by 0.1 eV and split by the shells on which its transitions start and end. The shares are those at the coarser mesh's points, by the states' weights in the atoms' spheres.

#### Energy loss and films

A fast electron loses energy in proportion to −Im(1/ε), which peaks at a plasmon, where ε₁ passes through zero. A peak at which ε₁ stays far from zero comes from transitions between bands, and the main plasmon can lie above the range shown. Local fields, which are left out, move such peaks, and transitions above 30 eV count here only by their static part. The curve is highest near the end of its range, and isn't reliable there, since local fields can damp such a rise strongly and the calculated bands are running out.

A free-standing film of thickness d passes the share |(1 − r²) e^(iδ) / (1 − r² e^(2iδ))|² of the light, with r = (√ε − 1)/(√ε + 1) and δ = 2π √ε d/λ. The table gives it in %, for the mean permittivity.

| Wavelength (nm) | 50 nm | 200 nm | 1000 nm |
| --- | --- | --- | --- |
| 193 | 1.8 | 0.0 | 0.0 |
| 248 | 5.0 | 0.0 | 0.0 |
| 355 | 54.5 | 51.6 | 6.2 |
| 405 | 51.8 | 50.7 | 92.9 |
| 486 | 52.8 | 94.0 | 53.9 |
| 589 | 57.9 | 55.0 | 64.0 |
| 656 | 61.5 | 59.6 | 84.5 |
| 1064 | 78.4 | 82.9 | 89.8 |
| 1550 | 88.0 | 58.4 | 81.6 |
| 2500 | 94.9 | 63.4 | 71.8 |

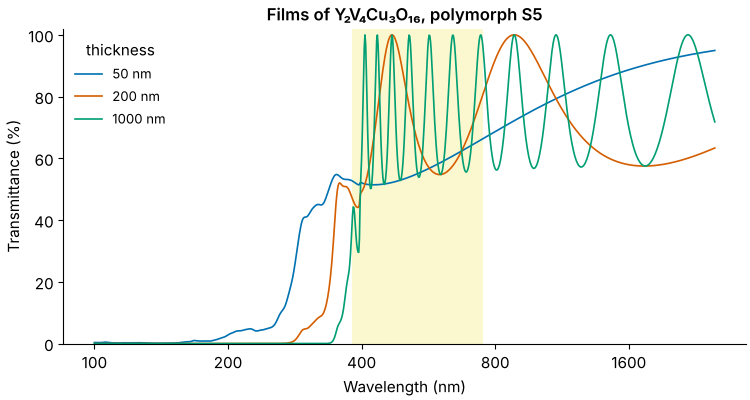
The transmittance of free-standing films of fine grains, with their interference fringes, moved up by 0.90 eV to HSE06's gap. Yellow marks the visible range.

#### Refractive index

Under the gap the principal indices are the roots of the tensor's eigenvalues, and the birefringence is the greatest less the least. The lattice's part, which lowers the index in the infrared, is left out.

| Wavelength (nm) | Least | Middle | Greatest | Mean | Birefringence |
| --- | --- | --- | --- | --- | --- |
| 486 | 2.265 | 2.321 | 2.388 | 2.325 | 0.123 |
| 589 | 2.210 | 2.263 | 2.323 | 2.265 | 0.114 |
| 656 | 2.190 | 2.242 | 2.300 | 2.244 | 0.110 |
| 1064 | 2.144 | 2.194 | 2.247 | 2.195 | 0.104 |
| 1550 | 2.130 | 2.180 | 2.232 | 2.181 | 0.102 |
| 2500 | 2.123 | 2.172 | 2.224 | 2.173 | 0.101 |
| 5000 | 2.120 | 2.169 | 2.220 | 2.170 | 0.100 |

The Abbe number is (n₅₈₉ − 1)/(n₄₈₆ − n₆₅₆) = 1.2651/0.08095 = 16. Infrared phonons and excitons, which are missing, would both lower it.

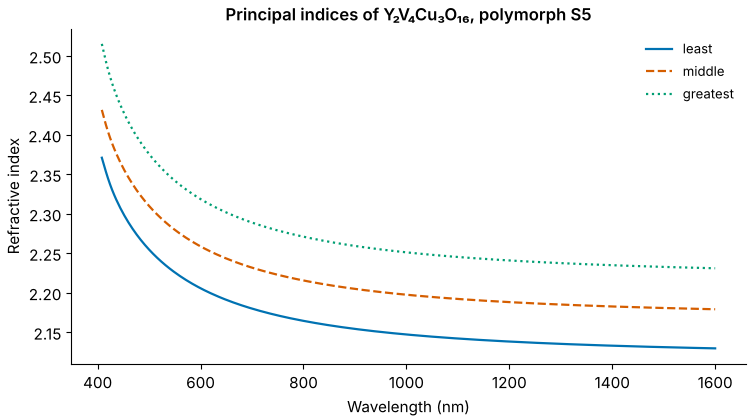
The three principal refractive indices where the crystal doesn't absorb by direct transitions, moved up by 0.90 eV to HSE06's gap. The lattice's part is left out.

Up to 2.35 eV the mean permittivity fits Sellmeier's form n² = 2.6261 + 2.0780 λ²/(λ² − 0.05939), with λ in µm, and misses by 2.4e-04 as a root mean square. From it come the group index, n − λ dn/dλ, and the dispersion of the group velocity, λ³/(2πc²) d²n/dλ². The lattice's part, which turns the dispersion negative in the infrared, is left out.

| Wavelength (nm) | Index | Group index | Dispersion (fs²/mm) |
| --- | --- | --- | --- |
| 589 | 2.266 | 2.494 | 888 |
| 656 | 2.244 | 2.416 | 712 |
| 1064 | 2.195 | 2.251 | 333 |
| 1550 | 2.181 | 2.206 | 210 |
| 2500 | 2.173 | 2.183 | 124 |

#### As a solar absorber

A film of thickness d with a mirror behind it absorbs the share 1 − exp(−2αd) of each energy in the standard spectrum AM1.5G (ASTM G173, 1000 W/m²), which gives its short-circuit current J. Its dark current is taken as the emission of a perfect absorber with its gap of 2.9204 eV, without spin–orbit coupling, at 300 K: J₀ = 2πq (kT)³ (x² + 2x + 2) exp(−x)/(h³c²) = 3.09e-43 mA/cm², with q the electron's charge and x the gap over kT. So a weak edge lowers the current, and isn't allowed to raise the open-circuit voltage, V = kT ln(J/J₀ + 1)/q. The efficiency is the greatest power on the diode's curve, J × V × the fill factor, over the sunlight's. All the sunlight above the gap would give 2.3 mA/cm² and 5.6%, which is Shockley and Queisser's limit. Defects, reflection and transport are left out.

| Thickness (nm) | J (mA/cm²) | Share of the light above the gap (%) | V (V) | Fill factor | Efficiency (%) |
| --- | --- | --- | --- | --- | --- |
| 50 | 0.28 | 12 | 2.497 | 0.943 | 0.7 |
| 100 | 0.45 | 19 | 2.510 | 0.943 | 1.1 |
| 200 | 0.65 | 28 | 2.519 | 0.943 | 1.5 |
| 500 | 0.92 | 40 | 2.528 | 0.943 | 2.2 |
| 1000 | 1.09 | 47 | 2.533 | 0.943 | 2.6 |
| 2000 | 1.19 | 51 | 2.535 | 0.944 | 2.8 |
| 5000 | 1.22 | 53 | 2.536 | 0.944 | 2.9 |

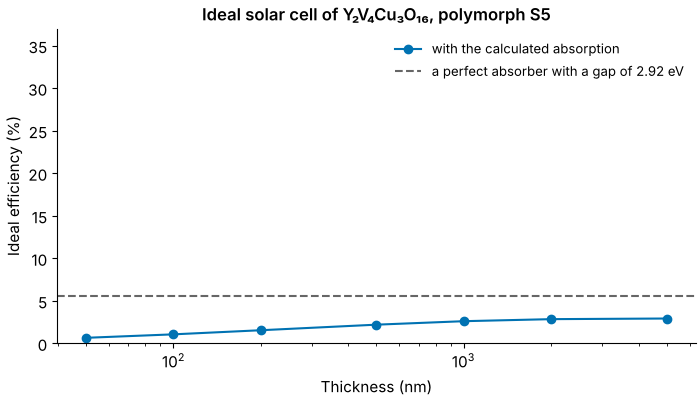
An ideal solar cell's efficiency against the film's thickness, with two passes of the light and a perfect absorber's dark current.

#### Error bars

Each value was found again from the coarser mesh's spectrum, and with the gap raised by its own error bar. Its error bar is the root of the sum of the two changes' squares. That covers the sampling of the Brillouin zone alone. The last column has each value with r²SCAN+rVV10+U's own gap, and so shows how much it hangs on the functional. Neither covers excitons, local fields or the lattice's motion.

|  | Finer mesh | Coarser mesh | Gap raised by its error bar | ± | With no shift |
| --- | --- | --- | --- | --- | --- |
| Mean electronic permittivity after the shift | 4.704 | 4.700 | 4.694 | 0.011 | 5.233 |
| Least principal permittivity | 4.489 | 4.496 | 4.480 | 0.011 | 4.979 |
| Greatest principal permittivity | 4.923 | 4.926 | 4.912 | 0.011 | 5.495 |
| Mean index at 589 nm | 2.2651 | 2.2643 | 2.2617 | 0.0035 | 2.4803 |
| Birefringence at 589 nm without local fields | 0.1136 | 0.1130 | 0.1132 | 0.0007 | 0.1456 |
| Abbe number | 15.6 | 15.6 | 15.8 | 0.2 | – |
| Energy at which absorption first reaches 1 per µm (eV) | 3.323 | 3.434 | 3.343 | 0.113 | 2.465 |
| Absorption 0.5 eV above the least direct gap (1/µm) | 5.43 | 7.55 | 5.46 | 2.12 | 4.03 |
| Absorption 1 eV above the least direct gap (1/µm) | 12.68 | 13.23 | 12.75 | 0.55 | 9.80 |
| Ideal solar efficiency of a 500 nm film (%) | 2.20 | 2.07 | 2.12 | 0.15 | 11.63 |
| Ideal solar efficiency of a 2 µm film (%) | 2.85 | 2.84 | 2.76 | 0.09 | 14.82 |
| Solar limit of a perfect absorber with the same gap (%) | 5.59 | 5.59 | 5.34 | 0.25 | 22.33 |
| Reflectance at 589 nm (%) | 15.01 | 15.00 | 14.96 | 0.05 | 18.09 |

The error bar of HSE06's gaps is the 0.0199 eV between its two meshes, and covers the mesh alone.

#### Limits

The least gap is 0.22 eV under the least direct one, and absorption between the two, which needs a phonon, a turned spin or both, is left out.

The shift rests on HSE06. Another hybrid can give another gap, which the error bars don't cover.

Local fields differ between the axes, so they can change the birefringence by far more than its error bar here. A self-consistent response to a field includes them, and this spectrum doesn't.

Gaussians at a few k-points give the absorption just above the edge as separate bumps, and what they spill under the least direct gap is cut from ε₂ but kept in ε₁. So the onset and any thin film's efficiency are rough.

Transitions within an open shell (d–d or f–f), which are weak but can set a crystal's colour, aren't described by independent electrons. Nor are the multiplets and the pull of a hole left in such a shell, so an edge that starts on one is rough.

```

mean index at 589 nm: 2.309, not 2.265 (2% more)
local fields are still left out, and the other values, tables and pictures keep the first bands
wall time: 2622 s on 16 CPU cores (AMD EPYC)
```

Further known sources of error: the limited number of empty bands.

## Carrier masses of Y2V4Cu3O16 (S5)

The bands are VASP's, in r²SCAN, with a Hubbard U where the polymorph has one.

The values are those of state S5, which stands for the polymorph.

### The bands

The cell, in Å, is the one relaxed in r²SCAN+rVV10, with 50 atoms. Tensors below are in its Cartesian frame, directions in square brackets are the nearest short multiples of its vectors, within 8°, and k-points are fractions of its reciprocal vectors.

```
    5.1172    -0.0030     0.0060
    1.6704     9.7334     0.0283
    0.1776     3.0496    11.6025
```

The density was found in r²SCAN+U without spin–orbit coupling, in VASP, with plane waves to 500 eV on a 5×3×3 mesh. rVV10, which serves the forces, is left out. U − J is 3.6 eV on Cu d, as fixed by matching HSE06's moment in this compound. The moments were started opposed, as in the lowest of the calculated orders that fit this cell, and the cell ended with 4.0 μB. That state is kept at every temperature. That parts the two spins' edges by 206 meV for holes and 223 meV for electrons. Once heat disorders the moments both spins would count alike, which can double a band's effective density of states and add up to (k/e) ln 2 to the size of its Seebeck coefficient.

VASP printed these iterations, with the energy, its change and the residuals:

```
       N       E                     dE             d eps       ncg     rms          rms(c)
DAV:   1     0.130305961421E+05    0.13031E+05   -0.19812E+05 29610   0.236E+03
DAV:   2     0.258547407098E+04   -0.10445E+05   -0.98672E+04 31530   0.116E+03
DAV:   3    -0.811740590756E+02   -0.26666E+04   -0.24388E+04 45120   0.705E+02
DAV:   4    -0.751985220341E+03   -0.67081E+03   -0.60759E+03 50865   0.449E+02
DAV:   5    -0.861486499377E+03   -0.10950E+03   -0.10718E+03 50265   0.210E+02
DAV:   6    -0.875398171504E+03   -0.13912E+02   -0.13756E+02 51630   0.528E+01    0.103E+02
DAV:   7    -0.598659795487E+03    0.27674E+03   -0.17337E+02 47325   0.142E+02    0.702E+01
DAV:   8    -0.602003490915E+03   -0.33437E+01   -0.23111E+02 50325   0.118E+02    0.676E+01
DAV:   9    -0.589851432949E+03    0.12152E+02   -0.36368E+01 48270   0.556E+01    0.570E+01
DAV:  10    -0.590638747233E+03   -0.78731E+00   -0.32422E+00 50475   0.127E+01    0.496E+01
DAV:  11    -0.584252906009E+03    0.63858E+01   -0.74910E+00 49365   0.380E+01    0.960E+00
DAV:  12    -0.583516087496E+03    0.73682E+00   -0.41512E+00 49155   0.192E+01    0.505E+00
DAV:  13    -0.583546015015E+03   -0.29928E-01   -0.43105E-01 49890   0.532E+00    0.508E+00
DAV:  14    -0.583491408893E+03    0.54606E-01   -0.84734E-02 48690   0.311E+00    0.312E+00
DAV:  15    -0.583492253871E+03   -0.84498E-03   -0.12517E-01 48840   0.282E+00    0.127E+00
DAV:  16    -0.583487326453E+03    0.49274E-02   -0.22363E-02 49740   0.141E+00    0.797E-01
DAV:  17    -0.583486258279E+03    0.10682E-02   -0.10822E-02 47610   0.109E+00    0.528E-01
DAV:  18    -0.583484178377E+03    0.20799E-02   -0.29066E-03 45015   0.735E-01    0.207E-01
DAV:  19    -0.583483918880E+03    0.25950E-03   -0.15902E-03 41190   0.402E-01    0.917E-02
DAV:  20    -0.583483870486E+03    0.48394E-04   -0.28394E-04 24195   0.184E-01    0.846E-02
DAV:  21    -0.583483718028E+03    0.15246E-03   -0.88862E-05 20145   0.198E-01    0.613E-02
DAV:  22    -0.583483730384E+03   -0.12357E-04   -0.72595E-05 19320   0.156E-01    0.247E-02
DAV:  23    -0.583483767468E+03   -0.37084E-04   -0.10049E-04 19260   0.942E-02    0.153E-02
DAV:  24    -0.583483786355E+03   -0.18886E-04   -0.77678E-05 18075   0.128E-01    0.149E-02
DAV:  25    -0.583483802265E+03   -0.15910E-04   -0.68406E-05 17430   0.679E-02    0.148E-02
DAV:  26    -0.583483816734E+03   -0.14468E-04   -0.47382E-05 17385   0.936E-02    0.136E-02
DAV:  27    -0.583483819557E+03   -0.28233E-05   -0.29198E-05 16980   0.565E-02
   1 F= -.58348382E+03 E0= -.58348382E+03  d E =-.634776E-84  mag=     4.0000
```

Transport needs the bands' slopes within a few kT of each edge, which a uniform mesh smooths over where a valley is narrow. So the levels were found on an 8×6×4 mesh. No band bends sharply enough near an edge to need a finer spacing there. The mesh has 100 distinct k-points. 33 valence and 28 conduction levels come within 1.2 eV of the edges, and BoltzTraP2 fitted each by a Fourier series that reaches 104 Å in real space. The density, the levels and the fit took 4704 s on 60 CPUs (AMD EPYC).

These are the levels in eV that VASP returned at those k-points, beginning with the nearest to either edge. V1 is the highest valence level and C1 the lowest conduction level.

| k | V3 | V2 | V1 | C1 | C2 | C3 |
| --- | --- | --- | --- | --- | --- | --- |
| (0, 0.5, 0) | 3.0367 | 3.3382 | 3.5598 | 5.5757 | 5.6714 | 5.7678 |
| (0, 0.333, 0) | 3.0198 | 3.3405 | 3.5583 | 5.5786 | 5.6665 | 5.7597 |
| (0, 0.5, 0.25) | 3.0226 | 3.3461 | 3.5582 | 5.5816 | 5.6832 | 5.7563 |
| (0, 0.333, −0.25) | 3.0177 | 3.3398 | 3.5573 | 5.5829 | 5.6766 | 5.7525 |
| (0, 0.5, 0.5) | 3.0255 | 3.3538 | 3.5567 | 5.5880 | 5.6975 | 5.7437 |
| (0, 0.333, 0.25) | 3.0221 | 3.3489 | 3.5548 | 5.5881 | 5.6753 | 5.7460 |
| (0, 0.167, −0.25) | 2.9966 | 3.3367 | 3.5545 | 5.5875 | 5.6657 | 5.7407 |
| (0, 0.333, 0.5) | 3.0231 | 3.3483 | 3.5539 | 5.5928 | 5.6873 | 5.7385 |
| (0.125, 0.5, 0) | 3.0427 | 3.3178 | 3.5015 | 5.5833 | 5.6835 | 5.7545 |
| (0, 0.167, 0) | 3.0031 | 3.3394 | 3.5522 | 5.5894 | 5.6519 | 5.7475 |
| (0, 0, 0.5) | 3.0106 | 3.3351 | 3.5509 | 5.5986 | 5.6675 | 5.7233 |
| (0, 0.167, 0.5) | 3.0200 | 3.3390 | 3.5509 | 5.5988 | 5.6715 | 5.7283 |
| (0.125, 0.333, 0) | 3.0375 | 3.3145 | 3.4993 | 5.5848 | 5.6727 | 5.7472 |
| (0, 0, 0.25) | 3.0037 | 3.3357 | 3.5493 | 5.5978 | 5.6547 | 5.7329 |
| (0, 0.167, 0.25) | 3.0186 | 3.3417 | 3.5487 | 5.6009 | 5.6562 | 5.7346 |
| (0, 0, 0) | 2.9970 | 3.3364 | 3.5477 | 5.6015 | 5.6377 | 5.7434 |
| (0.125, 0.333, −0.25) | 3.0376 | 3.3174 | 3.4991 | 5.5881 | 5.6808 | 5.7395 |
| (0.125, 0.5, 0.25) | 3.0181 | 3.3203 | 3.4992 | 5.5902 | 5.6935 | 5.7555 |
| (0.125, −0.333, 0) | 3.0186 | 3.3242 | 3.5024 | 5.5915 | 5.6798 | 5.7448 |
| (0.125, 0.5, −0.25) | 3.0406 | 3.3261 | 3.5001 | 5.5925 | 5.6887 | 5.7405 |
| (0.125, −0.333, 0.25) | 2.9960 | 3.3200 | 3.5004 | 5.5942 | 5.6884 | 5.7483 |
| (0.125, 0.167, −0.25) | 3.0028 | 3.3119 | 3.4964 | 5.5945 | 5.6647 | 5.7246 |
| (0.125, 0.333, 0.25) | 3.0186 | 3.3215 | 3.4970 | 5.5978 | 5.6813 | 5.7469 |
| (0.125, 0.167, 0) | 3.0056 | 3.3134 | 3.4958 | 5.6000 | 5.6541 | 5.7306 |
| (0.125, 0.5, 0.5) | 3.0046 | 3.3286 | 3.4979 | 5.6002 | 5.6997 | 5.7385 |
| (0.125, −0.333, −0.25) | 3.0145 | 3.3293 | 3.4980 | 5.6013 | 5.6837 | 5.7268 |
| (0.125, 0.333, 0.5) | 3.0038 | 3.3244 | 3.4968 | 5.6016 | 5.6900 | 5.7375 |
| (0.125, −0.167, 0) | 2.9880 | 3.3232 | 3.4994 | 5.6025 | 5.6674 | 5.7282 |
| (0.125, −0.333, 0.5) | 2.9877 | 3.3252 | 3.4960 | 5.6041 | 5.6923 | 5.7296 |
| (0.125, −0.167, 0.25) | 2.9708 | 3.3208 | 3.5010 | 5.6041 | 5.6724 | 5.7370 |
| (0.125, 0.167, 0.5) | 2.9915 | 3.3176 | 3.4962 | 5.6056 | 5.6746 | 5.7247 |
| (0.125, 0.167, 0.25) | 2.9983 | 3.3191 | 3.4955 | 5.6100 | 5.6664 | 5.7326 |
| (0.125, 0, 0) | 2.9815 | 3.3160 | 3.4950 | 5.6116 | 5.6503 | 5.7205 |
| (0.125, 0, 0.25) | 2.9760 | 3.3187 | 3.4984 | 5.6116 | 5.6636 | 5.7297 |
| (0.125, 0, −0.25) | 2.9654 | 3.3125 | 3.4922 | 5.6122 | 5.6503 | 5.7122 |
| (0.125, −0.167, −0.25) | 2.9799 | 3.3214 | 3.4928 | 5.6122 | 5.6643 | 5.7125 |
| (0.125, −0.167, 0.5) | 2.9722 | 3.3190 | 3.4945 | 5.6138 | 5.6691 | 5.7205 |
| (0.25, 0.5, 0) | 3.0381 | 3.2357 | 3.3604 | 5.6139 | 5.6817 | 5.7380 |
| (0.125, 0, 0.5) | 2.9713 | 3.3152 | 3.4957 | 5.6142 | 5.6610 | 5.7175 |
| (0.25, −0.333, 0) | 2.9988 | 3.2415 | 3.3608 | 5.6181 | 5.6786 | 5.7422 |
| (0.25, 0.333, 0) | 3.0381 | 3.2338 | 3.3613 | 5.6187 | 5.6692 | 5.7218 |
| (0.25, 0.333, −0.25) | 3.0338 | 3.2380 | 3.3603 | 5.6207 | 5.6773 | 5.7157 |
| (0.25, −0.333, 0.25) | 2.9814 | 3.2341 | 3.3571 | 5.6217 | 5.6852 | 5.7578 |
| (0.25, 0.5, −0.25) | 3.0328 | 3.2421 | 3.3594 | 5.6234 | 5.6876 | 5.7241 |
| (0.25, 0.5, 0.25) | 3.0139 | 3.2328 | 3.3581 | 5.6236 | 5.6852 | 5.7536 |
| (0.25, −0.167, 0.25) | 2.9486 | 3.2393 | 3.3599 | 5.6251 | 5.6712 | 5.7524 |
| (0.25, −0.167, 0) | 2.9630 | 3.2430 | 3.3608 | 5.6259 | 5.6646 | 5.7329 |
| (0.25, 0.333, 0.25) | 3.0107 | 3.2374 | 3.3618 | 5.6291 | 5.6717 | 5.7363 |
| (0.25, 0.167, −0.25) | 3.0006 | 3.2338 | 3.3571 | 5.6300 | 5.6625 | 5.7019 |
| (0.25, 0.167, 0) | 3.0049 | 3.2348 | 3.3613 | 5.6306 | 5.6544 | 5.7102 |
| (0.25, 0.333, 0.5) | 2.9940 | 3.2416 | 3.3608 | 5.6315 | 5.6788 | 5.7311 |
| (0.25, 0, 0.25) | 2.9464 | 3.2411 | 3.3634 | 5.6322 | 5.6568 | 5.7414 |
| (0.25, −0.333, −0.25) | 2.9976 | 3.2429 | 3.3552 | 5.6328 | 5.6794 | 5.7218 |
| (0.25, 0, 0) | 2.9708 | 3.2384 | 3.3606 | 5.6333 | 5.6529 | 5.7167 |
| (0.25, 0.5, 0.5) | 2.9923 | 3.2395 | 3.3572 | 5.6343 | 5.6920 | 5.7299 |
| (0.25, 0.167, 0.25) | 2.9749 | 3.2405 | 3.3644 | 5.6345 | 5.6571 | 5.7322 |
| (0.375, 0, 0) | 2.9309 | 3.1132 | 3.2237 | 5.6349 | 5.6725 | 5.7398 |
| (0.25, 0.167, 0.5) | 2.9738 | 3.2395 | 3.3602 | 5.6350 | 5.6629 | 5.7220 |
| (0.25, −0.333, 0.5) | 2.9702 | 3.2357 | 3.3517 | 5.6361 | 5.6896 | 5.7249 |
| (0.25, −0.167, 0.5) | 2.9539 | 3.2344 | 3.3499 | 5.6367 | 5.6751 | 5.7218 |
| (0.375, −0.167, 0) | 2.9294 | 3.1096 | 3.2215 | 5.6378 | 5.6810 | 5.7406 |
| (0.375, 0.167, 0) | 2.9494 | 3.1157 | 3.2330 | 5.6386 | 5.6617 | 5.7347 |
| (0.25, 0, 0.5) | 2.9468 | 3.2358 | 3.3545 | 5.6396 | 5.6596 | 5.7189 |
| (0.25, −0.167, −0.25) | 2.9677 | 3.2381 | 3.3506 | 5.6402 | 5.6656 | 5.7099 |
| (0.5, 0, 0) | 2.9376 | 3.0394 | 3.1720 | 5.6406 | 5.6921 | 5.7456 |
| (0.375, 0, 0.25) | 2.9326 | 3.1131 | 3.2217 | 5.6409 | 5.6713 | 5.7578 |
| (0.25, 0, −0.25) | 2.9744 | 3.2329 | 3.3514 | 5.6413 | 5.6573 | 5.6979 |
| (0.5, 0.167, 0) | 2.9467 | 3.0403 | 3.1796 | 5.6417 | 5.6877 | 5.7432 |
| (0.375, −0.333, 0) | 2.9680 | 3.1057 | 3.2274 | 5.6423 | 5.6815 | 5.7365 |
| (0.375, 0.167, 0.25) | 2.9411 | 3.1184 | 3.2328 | 5.6428 | 5.6627 | 5.7512 |
| (0.375, −0.167, 0.25) | 2.9434 | 3.1035 | 3.2167 | 5.6445 | 5.6803 | 5.7571 |
| (0.5, 0.333, 0) | 2.9633 | 3.0380 | 3.1929 | 5.6462 | 5.6757 | 5.7420 |
| (0.375, 0.5, 0) | 3.0004 | 3.1070 | 3.2352 | 5.6466 | 5.6692 | 5.7326 |
| (0.375, 0, −0.25) | 2.9625 | 3.1058 | 3.2083 | 5.6475 | 5.6731 | 5.7330 |
| (0.375, 0.167, −0.25) | 2.9706 | 3.1129 | 3.2218 | 5.6492 | 5.6646 | 5.7285 |
| (0.5, 0.167, 0.25) | 2.9304 | 3.0366 | 3.1690 | 5.6493 | 5.6872 | 5.7483 |
| (0.375, −0.333, 0.25) | 2.9679 | 3.0958 | 3.2220 | 5.6496 | 5.6829 | 5.7499 |
| (0.5, 0, 0.25) | 2.9344 | 3.0351 | 3.1596 | 5.6496 | 5.6900 | 5.7518 |
| (0.375, 0.333, 0) | 2.9829 | 3.1135 | 3.2388 | 5.6507 | 5.6532 | 5.7315 |
| (0.375, 0.333, 0.25) | 2.9512 | 3.1137 | 3.2380 | 5.6509 | 5.6599 | 5.7472 |
| (0.5, 0.167, −0.25) | 2.9454 | 3.0358 | 3.1684 | 5.6509 | 5.6858 | 5.7519 |
| (0.5, 0.333, 0.25) | 2.9472 | 3.0361 | 3.1848 | 5.6512 | 5.6788 | 5.7462 |
| (0.375, −0.167, −0.25) | 2.9456 | 3.1025 | 3.2074 | 5.6513 | 5.6805 | 5.7327 |
| (0.5, 0.5, 0) | 2.9712 | 3.0347 | 3.1990 | 5.6519 | 5.6658 | 5.7437 |
| (0.375, 0.5, 0.25) | 2.9768 | 3.1010 | 3.2322 | 5.6524 | 5.6726 | 5.7471 |
| (0.375, 0.5, −0.25) | 3.0064 | 3.1108 | 3.2304 | 5.6536 | 5.6759 | 5.7258 |
| (0.375, −0.333, −0.25) | 2.9685 | 3.1049 | 3.2191 | 5.6539 | 5.6840 | 5.7285 |
| (0.375, 0.333, −0.25) | 2.9982 | 3.1156 | 3.2322 | 5.6544 | 5.6627 | 5.7250 |
| (0.5, 0.333, −0.25) | 2.9589 | 3.0340 | 3.1842 | 5.6545 | 5.6759 | 5.7504 |
| (0.5, 0.5, 0.25) | 2.9608 | 3.0326 | 3.1915 | 5.6563 | 5.6704 | 5.7483 |
| (0.375, 0.333, 0.5) | 2.9744 | 3.1158 | 3.2316 | 5.6573 | 5.6665 | 5.7418 |
| (0.375, 0.167, 0.5) | 2.9543 | 3.1154 | 3.2216 | 5.6586 | 5.6598 | 5.7475 |
| (0.375, 0, 0.5) | 2.9592 | 3.1061 | 3.2064 | 5.6593 | 5.6658 | 5.7524 |
| (0.375, 0.5, 0.5) | 2.9766 | 3.1049 | 3.2272 | 5.6597 | 5.6797 | 5.7394 |
| (0.5, 0.333, 0.5) | 2.9499 | 3.0313 | 3.1752 | 5.6615 | 5.6776 | 5.7587 |
| (0.5, 0.167, 0.5) | 2.9524 | 3.0322 | 3.1568 | 5.6620 | 5.6824 | 5.7635 |
| (0.5, 0.5, 0.5) | 2.9699 | 3.0299 | 3.1833 | 5.6621 | 5.6741 | 5.7548 |
| (0.375, −0.167, 0.5) | 2.9640 | 3.0966 | 3.2025 | 5.6626 | 5.6755 | 5.7475 |
| (0.5, 0, 0.5) | 2.9613 | 3.0318 | 3.1463 | 5.6628 | 5.6841 | 5.7630 |
| (0.375, −0.333, 0.5) | 2.9604 | 3.0948 | 3.2133 | 5.6631 | 5.6846 | 5.7390 |

BoltzTraP2 returned 3.5598 eV for the valence band's top and 5.5757 eV for the conduction band's bottom. Their difference is a gap of 2.016 eV, against 0.791 eV in the run that relaxed the cell, which had rVV10 and other settings, and no Hubbard term. The gap is left as it is, with no hybrid's correction.

A series can swing between its points, so 24 further k-points beside the edges were calculated and kept out of the fit:

| k | V1 calculated | V1 fitted | C1 calculated | C1 fitted |
| --- | --- | --- | --- | --- |
| (−0.004, 0.341, 0.018) | 3.5583 | 3.5583 | 5.5788 | 5.5788 |
| (0.02, 0.315, 0.013) | 3.5559 | 3.5559 | 5.5789 | 5.5790 |
| (0.012, 0.381, −0.048) | 3.5586 | 3.5586 | 5.5765 | 5.5766 |
| (0.051, 0.295, −0.088) | 3.5471 | 3.5471 | 5.5782 | 5.5783 |
| (−0.004, 0.341, −0.232) | 3.5577 | 3.5576 | 5.5821 | 5.5821 |
| (0.02, 0.315, −0.237) | 3.5556 | 3.5556 | 5.5818 | 5.5819 |
| (0.012, 0.381, −0.298) | 3.5565 | 3.5565 | 5.5840 | 5.5841 |
| (0.051, 0.295, −0.338) | 3.5452 | 3.5452 | 5.5870 | 5.5871 |
| (−0.004, −0.493, 0.018) | 3.5598 | 3.5597 | 5.5758 | 5.5757 |
| (0.02, 0.481, 0.013) | 3.5583 | 3.5583 | 5.5758 | 5.5758 |
| (0.012, −0.453, −0.048) | 3.5591 | 3.5591 | 5.5767 | 5.5766 |
| (0.051, 0.462, −0.088) | 3.5494 | 3.5494 | 5.5773 | 5.5772 |
| (−0.004, −0.493, 0.268) | 3.5580 | 3.5580 | 5.5823 | 5.5823 |
| (0.02, 0.481, 0.263) | 3.5564 | 3.5564 | 5.5822 | 5.5822 |
| (0.012, −0.453, 0.202) | 3.5581 | 3.5582 | 5.5797 | 5.5797 |
| (0.051, 0.462, 0.162) | 3.5484 | 3.5484 | 5.5791 | 5.5793 |
| (−0.004, −0.493, −0.482) | 3.5567 | 3.5566 | 5.5880 | 5.5880 |
| (0.02, 0.481, −0.487) | 3.5552 | 3.5551 | 5.5884 | 5.5883 |
| (0.012, −0.453, 0.452) | 3.5560 | 3.5559 | 5.5881 | 5.5881 |
| (0.051, 0.462, 0.412) | 3.5464 | 3.5462 | 5.5891 | 5.5891 |
| (0.121, −0.493, 0.018) | 3.5047 | 3.5047 | 5.5829 | 5.5829 |
| (0.145, 0.481, 0.013) | 3.4826 | 3.4827 | 5.5861 | 5.5861 |
| (0.137, −0.453, −0.048) | 3.4907 | 3.4908 | 5.5878 | 5.5879 |
| (0.176, 0.462, −0.088) | 3.4492 | 3.4492 | 5.5934 | 5.5936 |

Over all the bands, weighted by how near each level is to its edge, the root mean square miss is 0.3 meV. The series doesn't overshoot the calculated edges.

### Valleys and band edges

A valley is a minimum of a band's distance from the gap. Minima with a barrier of under 15 meV between them count as one valley, which is placed at a point of symmetry if it holds one, and its depth is that of its lowest point. These lie within 0.3 eV of their edge. Copies are those that symmetry makes, less any that are joined in that way, and more copies or bands hold more carriers at the same energy. Each band here holds one electron to a cell, since the two spins are counted apart.

| Carriers | k | Depth (eV) | Copies | Bands |
| --- | --- | --- | --- | --- |
| holes | (0, 0.5, 0) | 0.000 | 1 | 1 |
| holes | (0, 0.5, 0.5) | 0.206 | 1 | 1 |
| electrons | (0, 0.5, 0) | 0.000 | 1 | 1 |
| electrons | (0, 0, 0) | 0.062 | 1 | 1 |
| electrons | (0.222, 0.021, −0.25) | 0.120 | 2 | 1 |
| electrons | (0, 0, 0) | 0.178 | 1 | 1 |
| electrons | (0, 0, 0) | 0.223 | 1 | 1 |
| electrons | (0, 0, 0.5) | 0.255 | 1 | 1 |
| electrons | (0.5, 0.5, 0.5) | 0.265 | 1 | 1 |

The highest valence band is 0.41 eV wide among the calculated points, and the lowest conduction band 0.09 eV.

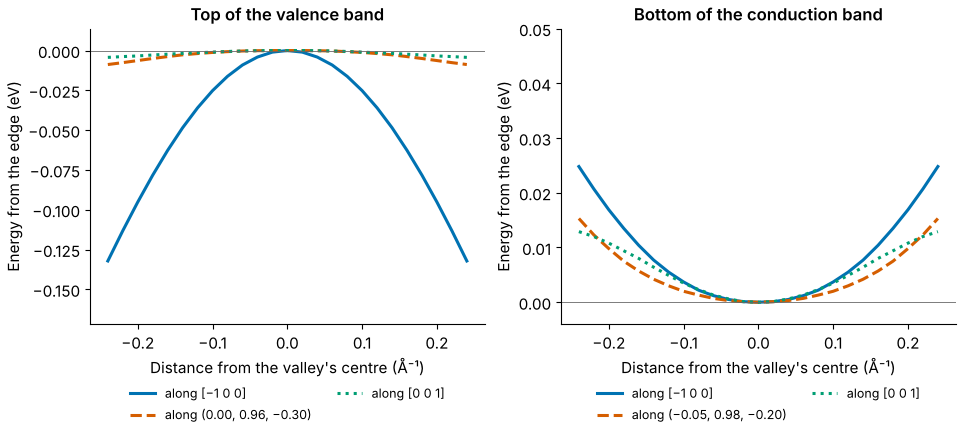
The interpolated bands of Y2V4Cu3O16 (S5) near each edge, in r²SCAN+U, along the three principal axes of that side's conductivity. Thick lines are the band at the edge, and thin ones any of the next three that come into view. The two panels have their own scales.

The band at the holes' edge, in eV from that edge, through k = (0, 0.5, 0):

| Distance (Å⁻¹) | Along [−1 0 0] | Along (0.00, 0.96, −0.30) | Along [0 0 1] |
| --- | --- | --- | --- |
| −0.24 | −0.1322 | −0.0088 | −0.0043 |
| −0.22 | −0.1132 | −0.0076 | −0.0038 |
| −0.20 | −0.0952 | −0.0063 | −0.0034 |
| −0.18 | −0.0783 | −0.0050 | −0.0028 |
| −0.16 | −0.0627 | −0.0038 | −0.0023 |
| −0.14 | −0.0485 | −0.0027 | −0.0018 |
| −0.12 | −0.0360 | −0.0019 | −0.0014 |
| −0.10 | −0.0252 | −0.0012 | −0.0010 |
| −0.08 | −0.0162 | −0.0007 | −0.0006 |
| −0.06 | −0.0091 | −0.0003 | −0.0003 |
| −0.04 | −0.0041 | −0.0001 | −0.0001 |
| −0.02 | −0.0010 | 0.0000 | 0.0000 |
| 0.00 | 0.0000 | 0.0000 | 0.0000 |
| 0.02 | −0.0010 | 0.0000 | 0.0000 |
| 0.04 | −0.0041 | −0.0001 | −0.0001 |
| 0.06 | −0.0091 | −0.0003 | −0.0003 |
| 0.08 | −0.0162 | −0.0007 | −0.0006 |
| 0.10 | −0.0252 | −0.0012 | −0.0010 |
| 0.12 | −0.0360 | −0.0019 | −0.0014 |
| 0.14 | −0.0485 | −0.0027 | −0.0018 |
| 0.16 | −0.0627 | −0.0038 | −0.0023 |
| 0.18 | −0.0783 | −0.0050 | −0.0028 |
| 0.20 | −0.0952 | −0.0063 | −0.0034 |
| 0.22 | −0.1132 | −0.0076 | −0.0038 |
| 0.24 | −0.1322 | −0.0088 | −0.0043 |

Its rise is its mean move away from the gap at ±0.04 Å⁻¹, and a parabola has m/mₑ = 3.81 eV Å² × k² over that rise. These masses are the fitted series' at this one point, and the next section's average over all the warm carriers.

| Along | Rise (meV) | Mass (mₑ) |
| --- | --- | --- |
| [−1 0 0] | 4.10 | 1.5 |
| (0.00, 0.96, −0.30) | 0.10 | flat |
| [0 0 1] | 0.10 | flat |

The band at the electrons' edge, in eV from that edge, through k = (0, 0.5, 0):

| Distance (Å⁻¹) | Along [−1 0 0] | Along (−0.05, 0.98, −0.20) | Along [0 0 1] |
| --- | --- | --- | --- |
| −0.24 | 0.0248 | 0.0153 | 0.0129 |
| −0.22 | 0.0207 | 0.0123 | 0.0120 |
| −0.20 | 0.0169 | 0.0098 | 0.0108 |
| −0.18 | 0.0135 | 0.0075 | 0.0094 |
| −0.16 | 0.0104 | 0.0057 | 0.0080 |
| −0.14 | 0.0077 | 0.0042 | 0.0064 |
| −0.12 | 0.0055 | 0.0030 | 0.0049 |
| −0.10 | 0.0037 | 0.0020 | 0.0035 |
| −0.08 | 0.0022 | 0.0013 | 0.0023 |
| −0.06 | 0.0012 | 0.0007 | 0.0013 |
| −0.04 | 0.0005 | 0.0003 | 0.0006 |
| −0.02 | 0.0001 | 0.0001 | 0.0001 |
| 0.00 | 0.0000 | 0.0000 | 0.0000 |
| 0.02 | 0.0001 | 0.0001 | 0.0001 |
| 0.04 | 0.0005 | 0.0003 | 0.0006 |
| 0.06 | 0.0012 | 0.0007 | 0.0013 |
| 0.08 | 0.0022 | 0.0013 | 0.0023 |
| 0.10 | 0.0037 | 0.0020 | 0.0035 |
| 0.12 | 0.0055 | 0.0030 | 0.0049 |
| 0.14 | 0.0077 | 0.0042 | 0.0064 |
| 0.16 | 0.0104 | 0.0057 | 0.0080 |
| 0.18 | 0.0135 | 0.0075 | 0.0094 |
| 0.20 | 0.0169 | 0.0098 | 0.0108 |
| 0.22 | 0.0207 | 0.0123 | 0.0120 |
| 0.24 | 0.0248 | 0.0153 | 0.0129 |

Its rises and masses are found in the same way. A rise that is smaller than the fit's miss gives only a rough mass.

| Along | Rise (meV) | Mass (mₑ) |
| --- | --- | --- |
| [−1 0 0] | 0.50 | 12 |
| (−0.05, 0.98, −0.20) | 0.30 | 20 |
| [0 0 1] | 0.60 | 10 |

### Effective masses

The mass that counts for conduction averages over every valley and band that the carriers occupy. With one time τ between collisions, σ = ne²τ/m, so the calculated σ/τ and n give the tensor 1/m without any knowledge of τ.

For holes at 300 K, BoltzTraP2 returned these densities and conductivities, with σ/τ in 10¹⁶ S/(m s):

| Fermi level into the band (eV) | Holes per cm³ | xx | xy | xz | yy | yz | zz |
| --- | --- | --- | --- | --- | --- | --- | --- |
| −0.250 | 1.31×10¹⁶ | 0.0227 | 0.0000 | 0.0000 | 0.0002 | 0.0000 | 0.0001 |
| −0.230 | 2.83×10¹⁶ | 0.0493 | −0.0001 | 0.0001 | 0.0004 | −0.0001 | 0.0002 |
| −0.210 | 6.13×10¹⁶ | 0.1068 | −0.0001 | 0.0002 | 0.0008 | −0.0002 | 0.0004 |
| −0.190 | 1.33×10¹⁷ | 0.2314 | −0.0003 | 0.0003 | 0.0018 | −0.0003 | 0.0008 |
| −0.170 | 2.88×10¹⁷ | 0.5014 | −0.0006 | 0.0008 | 0.0038 | −0.0007 | 0.0017 |
| −0.150 | 6.24×10¹⁷ | 1.0857 | −0.0013 | 0.0016 | 0.0083 | −0.0015 | 0.0038 |
| −0.130 | 1.35×10¹⁸ | 2.3485 | −0.0028 | 0.0036 | 0.0179 | −0.0033 | 0.0081 |
| −0.110 | 2.91×10¹⁸ | 5.0680 | −0.0060 | 0.0077 | 0.0383 | −0.0072 | 0.0175 |
| −0.090 | 6.25×10¹⁸ | 10.8801 | −0.0128 | 0.0164 | 0.0815 | −0.0153 | 0.0372 |
| −0.070 | 1.33×10¹⁹ | 23.1060 | −0.0270 | 0.0348 | 0.1694 | −0.0320 | 0.0778 |
| −0.050 | 2.76×10¹⁹ | 47.9961 | −0.0548 | 0.0720 | 0.3368 | −0.0640 | 0.1562 |
| −0.030 | 5.52×10¹⁹ | 95.5592 | −0.1047 | 0.1423 | 0.6145 | −0.1188 | 0.2913 |

Between those rows, the 1.0×10¹⁷ holes per cm³ of a net doping of 10¹⁷ have this σ/τ, in the same unit:

```
    0.174068    -0.000207     0.000263
   -0.000207     0.001328    -0.000249
    0.000263    -0.000249     0.000604
```

Dividing by ne²/mₑ = 0.2818, also in that unit, gives 1/m in 1/mₑ:

```
    0.61771    -0.00074     0.00093
   -0.00074     0.00471    -0.00088
    0.00093    -0.00088     0.00214
```

Its principal masses are 1.6 along [1 0 0], over 30 along (0.00, 0.96, −0.30) and over 30 along [0 0 1]. The conductivity mass of grains side by side is their harmonic mean, 4.80 mₑ. The Fermi level lies 0.197 eV from the edge, inside the gap, where one parabolic band of free electrons would hold 1.21×10¹⁶ per cm³. The density-of-states mass is therefore (1.00×10¹⁷/1.21×10¹⁶)^(2/3) = 4.08 mₑ.

With four different tenths of the k-points left out of the fit, though never the two at the edges, the conductivity mass is 4.803, 4.811, 4.800 and 4.804. Its largest change, 0.0080 mₑ, is taken as the error from the sampling.

For electrons at 300 K, BoltzTraP2 returned these densities and conductivities, with σ/τ in 10¹⁶ S/(m s):

| Fermi level into the band (eV) | Electrons per cm³ | xx | xy | xz | yy | yz | zz |
| --- | --- | --- | --- | --- | --- | --- | --- |
| −0.276 | 1.03×10¹⁶ | 0.0022 | 0.0001 | 0.0000 | 0.0008 | 0.0000 | 0.0006 |
| −0.256 | 2.24×10¹⁶ | 0.0047 | 0.0002 | 0.0000 | 0.0017 | −0.0001 | 0.0013 |
| −0.236 | 4.86×10¹⁶ | 0.0101 | 0.0004 | 0.0001 | 0.0038 | −0.0002 | 0.0029 |
| −0.216 | 1.05×10¹⁷ | 0.0220 | 0.0008 | 0.0002 | 0.0082 | −0.0004 | 0.0062 |
| −0.196 | 2.28×10¹⁷ | 0.0476 | 0.0017 | 0.0003 | 0.0178 | −0.0009 | 0.0135 |
| −0.176 | 4.95×10¹⁷ | 0.1032 | 0.0036 | 0.0007 | 0.0385 | −0.0020 | 0.0292 |
| −0.156 | 1.07×10¹⁸ | 0.2235 | 0.0078 | 0.0016 | 0.0834 | −0.0042 | 0.0632 |
| −0.136 | 2.32×10¹⁸ | 0.4837 | 0.0169 | 0.0034 | 0.1804 | −0.0091 | 0.1366 |
| −0.116 | 5.02×10¹⁸ | 1.0446 | 0.0362 | 0.0073 | 0.3894 | −0.0196 | 0.2948 |
| −0.096 | 1.08×10¹⁹ | 2.2463 | 0.0766 | 0.0159 | 0.8365 | −0.0417 | 0.6330 |
| −0.076 | 2.32×10¹⁹ | 4.7869 | 0.1579 | 0.0346 | 1.7789 | −0.0862 | 1.3445 |
| −0.056 | 4.91×10¹⁹ | 10.0103 | 0.3072 | 0.0753 | 3.7047 | −0.1693 | 2.7937 |

Between those rows, the 1.0×10¹⁷ electrons per cm³ of a net doping of 10¹⁷ have this σ/τ, in the same unit:

```
    0.020872     0.000732     0.000145
    0.000732     0.007787    -0.000397
    0.000145    -0.000397     0.005899
```

Dividing by ne²/mₑ = 0.2818, also in that unit, gives 1/m in 1/mₑ:

```
    0.07407     0.00260     0.00052
    0.00260     0.02763    -0.00141
    0.00052    -0.00141     0.02093
```

Its principal masses are 13 along [1 0 0], over 30 along (−0.05, 0.98, −0.20) and over 30 along [0 0 1]. The conductivity mass of grains side by side is their harmonic mean, 24.5 mₑ. The Fermi level lies 0.217 eV from the edge, inside the gap, where one parabolic band of free electrons would hold 5.62×10¹⁵ per cm³. The density-of-states mass is therefore (1.00×10¹⁷/5.62×10¹⁵)^(2/3) = 6.81 mₑ.

With four different tenths of the k-points left out of the fit, though never the two at the edges, the conductivity mass is 24.37, 24.80, 24.49 and 24.53. Its largest change, 0.34 mₑ, is taken as the error from the sampling. BoltzTraP2's four fits and sums, for both carriers, took 40 s on 4 CPUs (AMD EPYC).

Hotter carriers reach further from the edge, where a band is no longer a parabola and other valleys begin:

| Carriers | T (K) | Lightest | Middle | Heaviest | Conductivity mass | Density-of-states mass |
| --- | --- | --- | --- | --- | --- | --- |
| holes | 300 | 1.62 | over 30 | over 30 | 4.80 | 4.08 |
| holes | 600 | 1.78 | over 30 | over 30 | 5.29 | 2.85 |
| holes | 900 | 2.05 | over 30 | over 30 | 6.10 | 2.38 |
| electrons | 300 | 13.5 | over 30 | over 30 | 24.5 | 6.81 |
| electrons | 600 | 29.1 | over 30 | over 30 | over 30 | 6.34 |
| electrons | 900 | over 30 | over 30 | over 30 | over 30 | 5.90 |

### The undoped crystal

A band holds carriers as N = 2(m kT/2πħ²)^(3/2) levels at its edge would, with m the density-of-states mass above. Heat then excites nᵢ = √(N_c N_v) exp(−E_g/2kT) of each kind. The gap is 2.016 eV, as these bands have it, and is kept at its value for atoms at rest.

| T (K) | N_c (per cm³) | N_v (per cm³) | E_g/2kT | nᵢ (per cm³) | Fermi level above the valence top (eV) |
| --- | --- | --- | --- | --- | --- |
| 300 | 4.46×10²⁰ | 2.07×10²⁰ | 38.99 | 3550 | 0.998 |
| 600 | 1.13×10²¹ | 3.41×10²⁰ | 19.49 | 2.12×10¹² | 0.977 |
| 900 | 1.87×10²¹ | 4.79×10²⁰ | 13.00 | 2.15×10¹⁵ | 0.955 |

### Limits

A mass's error bar is its largest change when a tenth of the k-points is left out of the fit. That covers the sampling alone, and not the functional or the model. Two of the electrons' bands meet within 0.1 eV of the edge. The series rounds such a crossing, which can move the mass by more than its error bar. Any open shell's filling is the one in which the run settled, and wasn't compared with others. No Boltzmann mobility is given. Moments that heat has disordered would scatter the carriers and change their bands, which this calculation leaves out. Whether the crystal can be doped is a question for its defects.

## Thermoelectric transport in Y2V4Cu3O16 (S5)

The bands are VASP's, in r²SCAN, with a Hubbard U where the polymorph has one.

The values are those of state S5, which stands for the polymorph. The bands, and any rates of scattering, are those of the calculation of the carriers.

### From the bands alone

The Seebeck coefficient S is the mean entropy that a carrier takes with it, over its charge. It depends on how the time between collisions changes with energy, and not on its size, so with few carriers, all of one kind, the bands nearly settle it. Rigid bands are filled to each doping. Two simple models show how much it hangs on the scattering: one time for all carriers, and a rate in proportion to the density of states, as sound waves give. σ/τ is the conductivity for each second of that one time. A mean S is tr(σS)/tr σ, in which each direction counts by its conductivity, so off-diagonal terms can put it outside the three entries shown. The second model's rate can turn the sign of S, which is that model's doing and no prediction. Where heat excites about as many carriers as the doping gives, electrons and holes cancel in S, which then hangs on the gap and on the ratio of their times.

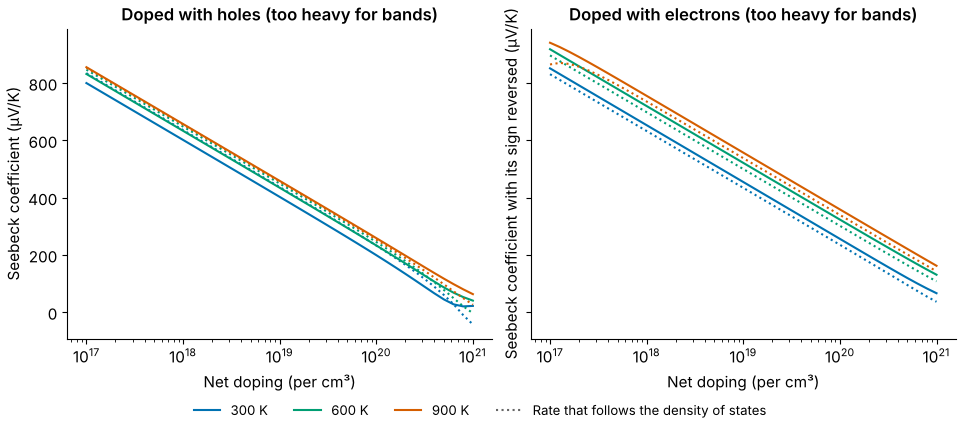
The Seebeck coefficient of Y2V4Cu3O16 (S5) from its bands alone, for grains side by side. Solid lines give every carrier the same time between collisions, and dotted ones a rate of scattering in proportion to the density of states. Where the carriers are too heavy for bands, the values are only formal.

With holes, which are too heavy for band transport, so that these are formal values, BoltzTraP2's sums give the following, with S in μV/K:

| T (K) | Net doping per cm³ | Fermi level into the band (eV) | S xx | S yy | S zz | Mean S | Mean S in the second model | σ/τ (S/(m s)) |
| --- | --- | --- | --- | --- | --- | --- | --- | --- |
| 300 | 10¹⁷ | −0.197 | +801 | +709 | +733 | +800 | +835 | 5.87×10¹⁴ |
| 300 | 3×10¹⁷ | −0.169 | +706 | +614 | +638 | +706 | +740 | 1.76×10¹⁵ |
| 300 | 10¹⁸ | −0.138 | +603 | +511 | +535 | +602 | +636 | 5.87×10¹⁵ |
| 300 | 3×10¹⁸ | −0.109 | +508 | +416 | +440 | +507 | +541 | 1.76×10¹⁶ |
| 300 | 10¹⁹ | −0.078 | +404 | +311 | +336 | +403 | +437 | 5.86×10¹⁶ |
| 300 | 3×10¹⁹ | −0.048 | +308 | +213 | +240 | +307 | +341 | 1.75×10¹⁷ |
| 300 | 10²⁰ | −0.011 | +200 | +98 | +133 | +199 | +233 | 5.79×10¹⁷ |
| 300 | 3×10²⁰ | +0.039 | +95 | −27 | +44 | +94 | +122 | 1.67×10¹⁸ |
| 300 | 10²¹ | +0.198 | +21 | +123 | +90 | +22 | −43 | 3.80×10¹⁸ |
| 600 | 10¹⁷ | −0.421 | +832 | +778 | +823 | +832 | +847 | 5.32×10¹⁴ |
| 600 | 3×10¹⁷ | −0.364 | +738 | +683 | +728 | +737 | +752 | 1.60×10¹⁵ |
| 600 | 10¹⁸ | −0.301 | +634 | +579 | +624 | +633 | +648 | 5.32×10¹⁵ |
| 600 | 3×10¹⁸ | −0.244 | +539 | +485 | +530 | +539 | +554 | 1.60×10¹⁶ |
| 600 | 10¹⁹ | −0.182 | +435 | +381 | +427 | +435 | +449 | 5.31×10¹⁶ |
| 600 | 3×10¹⁹ | −0.123 | +340 | +288 | +334 | +339 | +354 | 1.59×10¹⁷ |
| 600 | 10²⁰ | −0.054 | +233 | +190 | +238 | +233 | +245 | 5.22×10¹⁷ |
| 600 | 3×10²⁰ | +0.026 | +133 | +141 | +178 | +133 | +136 | 1.49×10¹⁸ |
| 600 | 10²¹ | +0.179 | +39 | +223 | +167 | +40 | −4 | 3.54×10¹⁸ |
| 900 | 10¹⁷ | −0.657 | +855 | +979 | +982 | +856 | +854 | 4.62×10¹⁴ |
| 900 | 3×10¹⁷ | −0.572 | +760 | +891 | +895 | +761 | +759 | 1.39×10¹⁵ |
| 900 | 10¹⁸ | −0.479 | +656 | +788 | +793 | +657 | +655 | 4.62×10¹⁵ |
| 900 | 3×10¹⁸ | −0.393 | +562 | +694 | +698 | +563 | +560 | 1.38×10¹⁶ |
| 900 | 10¹⁹ | −0.299 | +458 | +592 | +596 | +459 | +456 | 4.61×10¹⁶ |
| 900 | 3×10¹⁹ | −0.212 | +363 | +503 | +505 | +364 | +361 | 1.38×10¹⁷ |
| 900 | 10²⁰ | −0.112 | +258 | +420 | +413 | +259 | +254 | 4.49×10¹⁷ |
| 900 | 3×10²⁰ | −0.006 | +160 | +381 | +350 | +162 | +150 | 1.26×10¹⁸ |
| 900 | 10²¹ | +0.158 | +59 | +357 | +311 | +63 | +26 | 3.11×10¹⁸ |

With four different tenths of the k-points left out of the fit, the mean S at 300 K and 10¹⁹ holes per cm³ is +402.8, +402.9, +402.7 and +402.9.

With electrons, which are too heavy for band transport, so that these are formal values, BoltzTraP2's sums give the following, with S in μV/K:

| T (K) | Net doping per cm³ | Fermi level into the band (eV) | S xx | S yy | S zz | Mean S | Mean S in the second model | σ/τ (S/(m s)) |
| --- | --- | --- | --- | --- | --- | --- | --- | --- |
| 300 | 10¹⁷ | −0.217 | −849 | −860 | −855 | −852 | −831 | 1.15×10¹⁴ |
| 300 | 3×10¹⁷ | −0.189 | −754 | −766 | −761 | −757 | −736 | 3.46×10¹⁴ |
| 300 | 10¹⁸ | −0.158 | −650 | −662 | −657 | −653 | −633 | 1.15×10¹⁵ |
| 300 | 3×10¹⁸ | −0.129 | −556 | −567 | −562 | −558 | −538 | 3.45×10¹⁵ |
| 300 | 10¹⁹ | −0.098 | −452 | −464 | −459 | −455 | −434 | 1.15×10¹⁶ |
| 300 | 3×10¹⁹ | −0.069 | −356 | −370 | −365 | −360 | −339 | 3.40×10¹⁶ |
| 300 | 10²⁰ | −0.036 | −251 | −268 | −264 | −256 | −235 | 1.09×10¹⁷ |
| 300 | 3×10²⁰ | −0.003 | −151 | −181 | −178 | −162 | −140 | 2.90×10¹⁷ |
| 300 | 10²¹ | +0.043 | −35 | −105 | −102 | −66 | −36 | 6.50×10¹⁷ |
| 600 | 10¹⁷ | −0.483 | −897 | −936 | −950 | −918 | −897 | 5.94×10¹³ |
| 600 | 3×10¹⁷ | −0.426 | −803 | −842 | −855 | −824 | −802 | 1.78×10¹⁴ |
| 600 | 10¹⁸ | −0.364 | −699 | −738 | −752 | −720 | −698 | 5.94×10¹⁴ |
| 600 | 3×10¹⁸ | −0.307 | −604 | −643 | −657 | −625 | −604 | 1.78×10¹⁵ |
| 600 | 10¹⁹ | −0.244 | −500 | −540 | −553 | −522 | −500 | 5.92×10¹⁵ |
| 600 | 3×10¹⁹ | −0.187 | −406 | −445 | −459 | −427 | −405 | 1.77×10¹⁶ |
| 600 | 10²⁰ | −0.124 | −301 | −342 | −356 | −323 | −302 | 5.75×10¹⁶ |
| 600 | 3×10²⁰ | −0.063 | −206 | −249 | −265 | −230 | −207 | 1.62×10¹⁷ |
| 600 | 10²¹ | +0.012 | −100 | −149 | −170 | −131 | −108 | 4.37×10¹⁷ |
| 900 | 10¹⁷ | −0.763 | −905 | −969 | −981 | −941 | −865 | 4.06×10¹³ |
| 900 | 3×10¹⁷ | −0.678 | −834 | −875 | −887 | −858 | −832 | 1.21×10¹⁴ |
| 900 | 10¹⁸ | −0.584 | −733 | −771 | −783 | −756 | −736 | 4.04×10¹⁴ |
| 900 | 3×10¹⁸ | −0.499 | −638 | −676 | −688 | −661 | −642 | 1.21×10¹⁵ |
| 900 | 10¹⁹ | −0.405 | −534 | −572 | −585 | −557 | −538 | 4.03×10¹⁵ |
| 900 | 3×10¹⁹ | −0.320 | −440 | −478 | −490 | −463 | −443 | 1.20×10¹⁶ |
| 900 | 10²⁰ | −0.225 | −336 | −374 | −386 | −359 | −340 | 3.96×10¹⁶ |
| 900 | 3×10²⁰ | −0.137 | −241 | −280 | −292 | −265 | −245 | 1.14×10¹⁷ |
| 900 | 10²¹ | −0.031 | −136 | −176 | −188 | −162 | −143 | 3.31×10¹⁷ |

With four different tenths of the k-points left out of the fit, the mean S at 300 K and 10¹⁹ electrons per cm³ is −454.5, −454.5, −454.3 and −454.7.

### Limits

The error bar on a Seebeck coefficient from the bands alone is its largest change when a tenth of the k-points is left out of the fit. That covers the sampling alone, and not the functional or the model. Two of the electrons' bands meet within 0.1 eV of the edge. The series rounds such a crossing, which can move the mass by more than its error bar. U − J is 3.6 eV on Cu d, as fixed by matching HSE06's moment in this compound. The moments were started opposed, as in the lowest of the calculated orders that fit this cell, and the cell ended with 4.0 μB. That state is kept at every temperature. That parts the two spins' edges by 206 meV for holes and 223 meV for electrons. Once heat disorders the moments both spins would count alike, which can double a band's effective density of states and add up to (k/e) ln 2 to the size of its Seebeck coefficient. Any open shell's filling is the one in which the run settled, and wasn't compared with others. No power factor is given. Moments that heat has disordered would scatter the carriers and change their bands, which this calculation leaves out. The holes are so heavy that they may hop, and the Seebeck coefficient of a band then doesn't apply. The electrons are so heavy that they may hop, and the Seebeck coefficient of a band then doesn't apply. The bands are taken as rigid, and as they are at 0 K. Whether the crystal can be doped so far, or survives these temperatures, isn't decided here.
